# Simulated properties of KRbTlV3Cl9, polymorph S1289 (part 3 of 4)

The nominal charges in KRbTlV3Cl9 are K +1, Rb +1, Tl +1, V +2 and Cl -1. A structure search gave the polymorphs and their orderings their names. “The learned potential” is the interatomic potential of that search. PET-MAD and PET-OMat are open learned potentials, and are named wherever they're used. Our DFT code, like VASP, is a plane-wave DFT code. These logs supplement a report on the compound, whose other calculations supply the inputs that aren't derived here.

## Optical properties of KRbTlV3Cl9 in polymorph S1289

It is one ordered structure, in space group P1.

#### Set-up

The cell has 60 atoms, and these vectors in Å, which fix the axes x, y and z and all fractional coordinates: a₁ = (9.4875, 0.0000, 0.0000); a₂ = (4.5017, 10.3916, 0.0000); a₃ = (1.5484, 3.4468, 14.5160). The ground state is that of r²SCAN+rVV10 in VASP, at 600 eV on a 2×2×2 mesh, with 540 valence electrons. A Hubbard U − J of 1 eV on the d shell of V is added, as calculated in VASP for this composition, chosen within the range tried to match HSE06's moment, and the structure is kept as it was relaxed, without a U and with the relaxation's own spins. The spins are parallel, as in the relaxation, which need not be the lowest order.

```
       N       E                     dE             d eps       ncg     rms          rms(c)
DAV:   1    -0.808861291211E+03   -0.80886E+03   -0.26619E-03 17550   0.218E-01    0.336E-01
DAV:   2    -0.808861333624E+03   -0.42413E-04   -0.44239E-04 13080   0.160E-01    0.313E-01
DAV:   3    -0.808861335167E+03   -0.15430E-05   -0.10060E-04 10005   0.763E-02    0.116E-01
DAV:   4    -0.808861340019E+03   -0.48517E-05   -0.52487E-05  8850   0.674E-02    0.110E-01
DAV:   5    -0.808861340763E+03   -0.74410E-06   -0.44286E-05  8430   0.574E-02
   1 F= -.80886134E+03 E0= -.80886134E+03  d E =-.313977E-25  mag=    36.0000
```

Its density was then held while many empty bands were found on other meshes. ε₂ is the sum of the squared dipoles of all the vertical transitions at each energy, broadened by Gaussians of 0.1 eV, since tetrahedra need too much memory in so large a cell. This treats electrons and holes as independent, so it has no excitons, no local fields and no transitions that need a phonon. These are the optical run's main settings.

```
ENCUT = 600
NBANDS = 680
ISMEAR = 0
SIGMA = 0.1
ISPIN = 2
LDAU = True
LDAUL = -1 -1 2 -1 -1
LDAUU = 0 0 1 0 0
METAGGA = R2SCAN
LUSE_VDW = True
BPARAM = 11.95
CPARAM = 0.0093
ICHARG = 11
LOPTICS = True
OMEGAMAX = 120
NEDOS = 12001
CSHIFT = 1e-06
```

#### Convergence

On the 1×1×1 mesh VASP's real part begins with the static tensor:

```
  frequency dependent      REAL DIELECTRIC FUNCTION (independent particle, no local field effects) density-density
     E(ev)        X           Y           Z
    0.000000    3.611107    3.722938    3.567082
```

On the 2×2×1 mesh VASP's real part begins with the static tensor:

```
  frequency dependent      REAL DIELECTRIC FUNCTION (independent particle, no local field effects) density-density
     E(ev)        X           Y           Z
    0.000000    3.593308    3.652014    3.569973
```

| Mesh | Distinct points | Bands | Complete to (eV) | Least direct gap (eV) | ε₁(0) along x | Along y | Along z | Mean |
| --- | --- | --- | --- | --- | --- | --- | --- | --- |
| 1×1×1 | 1 | 720 | 22 | 2.588 | 3.611 | 3.723 | 3.567 | 3.634 |
| 2×2×1 | 4 | 720 | 21.92 | 2.588 | 3.593 | 3.652 | 3.570 | 3.605 |

A run is complete up to its top band's lowest level, measured from the valence top. VASP rounds the number of bands up to suit its processors, so two meshes can have unlike numbers. The finer mesh is the one used from here on. As a check, the static limit was also summed directly from the dipoles at the mesh's points, as ε = 1 + (8π e²/V) Σ w r²/ΔE, where r² is the squared dipole as a mean over x, y and z, with e² = 14.400 eV Å, V = 1431.15 Å³ and w each point's weight with its spins. That gives 3.605, against 3.605 from VASP. Up to 19 eV, where both runs are complete, this sum is 3.463 on the coarser mesh and 3.433 on the finer. The table shows how this sum and the oscillator strengths build up with the transitions' energy.

| Up to (eV) | ε₁(0) so far | Electrons' worth of strength |
| --- | --- | --- |
| 3 | 1.007 | 0.06 |
| 4 | 1.061 | 0.74 |
| 5 | 1.103 | 1.68 |
| 6 | 1.259 | 6.74 |
| 7 | 1.659 | 24.72 |
| 8 | 2.030 | 46.17 |
| 9 | 2.247 | 62.36 |
| 10 | 2.471 | 83.48 |
| 12 | 2.841 | 129.42 |
| 14 | 3.117 | 177.71 |
| 16 | 3.295 | 218.73 |
| 18 | 3.394 | 248.39 |
| 20 | 3.467 | 275.44 |
| 22 | 3.520 | 299.75 |
| 24 | 3.549 | 315.63 |
| 26 | 3.565 | 325.58 |
| 28 | 3.572 | 331.09 |
| 30 | 3.577 | 335.16 |
| all | 3.605 | 381.32 |

A complete set of bands would give about the cell's 540 electrons, so 159 are missing, all in transitions above 21.92 eV. One electron's strength at the energy ΔE adds (4π e² ħ²/mV)/ΔE² = 0.96 eV²/ΔE² to the static permittivity. So the permittivity here is too low, by at most 159 × 0.96/21.92² = 0.32, and by less as far as those transitions lie higher.

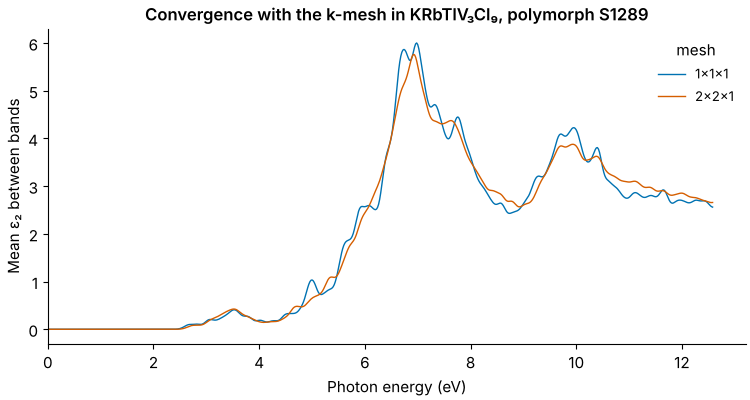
The mean ε₂ of transitions between bands on each k-mesh, as calculated, with no shift and no further smoothing.

#### The gap

The band edges were sought on the finer mesh and in a further run at the held density, at Γ and at the points where the band edges lay without a U. These are VASP's levels in eV round the gap, where the edges and the least direct gap lie.

```
 spin component 1
 k-point     2 :       0.0000    0.0000    0.5000
  band No.  band energies     occupation
    287       3.5652      1.00000
    288       3.6057      1.00000
    289       6.1867      0.00000
    290       6.4044      0.00000
```

So r²SCAN+rVV10+U has the valence top at (0, 0, 0.5), spin 1 and the conduction bottom at (0, 0, 0.5), spin 1, and its gap is 6.1867 − 3.6057 = 2.581 eV. The least direct gap is 2.581 eV, at (0, 0, 0.5), spin 1.

A semilocal functional tends to make gaps too narrow, so the levels were calculated again in the hybrid HSE06, with no U. A gap needs fewer k-points than a spectrum does. It was run at 500 eV on a 2×1×1 mesh, with the points where the band edges lay without a U added at no weight where the mesh lacks them. r²SCAN+U was run first with the same settings and no rVV10, to give the starting orbitals and a gap to compare with.

```
 spin component 1
 k-point     1 :       0.0000    0.0000    0.0000
  band No.  band energies     occupation
    287       3.5726      1.00000
    288       3.6098      1.00000
    289       6.2425      0.00000
    290       6.4640      0.00000
 k-point     2 :       0.5000    0.0000    0.0000
  band No.  band energies     occupation
    287       3.5563      1.00000
    288       3.5768      1.00000
    289       6.2816      0.00000
    290       6.5578      0.00000
 k-point     3 :       0.0000    0.0000    0.5000
  band No.  band energies     occupation
    287       3.5735      1.00000
    288       3.6131      1.00000
    289       6.2390      0.00000
    290       6.4399      0.00000
 spin component 2
 k-point     1 :       0.0000    0.0000    0.0000
  band No.  band energies     occupation
    251       1.5545      1.00000
    252       1.7426      1.00000
    253       6.2657      0.00000
    254       6.5660      0.00000
 k-point     2 :       0.5000    0.0000    0.0000
  band No.  band energies     occupation
    251       1.4636      1.00000
    252       1.6490      1.00000
    253       6.2871      0.00000
    254       6.7619      0.00000
 k-point     3 :       0.0000    0.0000    0.5000
  band No.  band energies     occupation
    251       1.5608      1.00000
    252       1.7296      1.00000
    253       6.2616      0.00000
    254       6.5866      0.00000
```

Its gap is 6.2390 − 3.6131 = 2.626 eV, and its least direct gap among these few points 2.626 eV. The hybrid then took these settings and cycles.

```
ENCUT = 500
NBANDS = 330
ISPIN = 2
GGA = PE
LHFCALC = True
HFSCREEN = 0.20787
PRECFOCK = Fast
```

```
       N       E                     dE             d eps       ncg     rms          rms(c)
DAV:   1    -0.392059882982E+03   -0.39206E+03   -0.79903E+00  5640   0.142E+01    0.669E+00
DAV:   2    -0.392155080184E+03   -0.95197E-01   -0.67325E-01  7740   0.379E+00    0.927E+00
DAV:   3    -0.392155110423E+03   -0.30238E-04   -0.67040E-02  7920   0.136E+00    0.731E+00
DAV:   4    -0.392153866575E+03    0.12438E-02   -0.14297E-02  4560   0.572E-01    0.590E+00
DAV:   5    -0.392153208402E+03    0.65817E-03   -0.93465E-03  4770   0.379E-01    0.449E+00
DAV:   6    -0.392152772420E+03    0.43598E-03   -0.34379E-03  3960   0.311E-01    0.350E+00
DAV:   7    -0.392152482236E+03    0.29018E-03   -0.20855E-03  3840   0.288E-01
   1 F= -.39215248E+03 E0= -.39215248E+03  d E =-.128907E-27  mag=    36.0000
```

These are its levels at every point that was run.

```
 spin component 1
 k-point     1 :       0.0000    0.0000    0.0000
  band No.  band energies     occupation
    287       2.7705      1.00000
    288       2.8510      1.00000
    289       6.4327      0.00000
    290       6.8012      0.00000
 k-point     2 :       0.5000    0.0000    0.0000
  band No.  band energies     occupation
    287       2.7662      1.00000
    288       2.8068      1.00000
    289       6.4777      0.00000
    290       6.9116      0.00000
 k-point     3 :       0.0000    0.0000    0.5000
  band No.  band energies     occupation
    287       2.7856      1.00000
    288       2.8549      1.00000
    289       6.4293      0.00000
    290       6.7743      0.00000
 spin component 2
 k-point     1 :       0.0000    0.0000    0.0000
  band No.  band energies     occupation
    251       1.1819      1.00000
    252       1.3871      1.00000
    253       6.4392      0.00000
    254       6.8719      0.00000
 k-point     2 :       0.5000    0.0000    0.0000
  band No.  band energies     occupation
    251       1.0839      1.00000
    252       1.2758      1.00000
    253       6.4649      0.00000
    254       7.0754      0.00000
 k-point     3 :       0.0000    0.0000    0.5000
  band No.  band energies     occupation
    251       1.1807      1.00000
    252       1.3783      1.00000
    253       6.4344      0.00000
    254       6.8902      0.00000
```

The valence top lies at (0, 0, 0.5) in spin 1 and the conduction bottom at (0, 0, 0.5) in spin 1, so the gap is 6.4293 − 2.8549 = 3.574 eV. Among these points the least direct gap is 3.574 eV, at (0, 0, 0.5). At the same settings the hybrid thus changes the gap by +0.948 eV. Those settings, with no rVV10, a lower cutoff and fewer points, take the gap from r²SCAN+rVV10+U's 2.581 to 2.626 eV, which no error bar here covers. Against the gap of the spectrum's own bands, HSE06's lies 3.5744 − 2.5810 = 0.9934 eV higher. Moving all their empty levels up by that puts their least direct gap at 2.581 + 0.993 = 3.57 eV.

These are the gaps within each spin, from the levels of those two runs.

| Spin | r²SCAN+U (eV) | HSE06 (eV) | Change |
| --- | --- | --- | --- |
| 1 | 2.626 | 3.574 | +0.948 |
| 2 | 4.519 | 5.048 | +0.529 |

So one shift doesn't suit every transition. The table of error bars also has the values with all of them moved by 0.529 eV, which shows what that could do to the permittivity and index, and doesn't apply to the edge.

For an error bar both were run again on a 1×1×1 mesh. First r²SCAN+U, then HSE06:

```
 spin component 1
 k-point     2 :       0.0000    0.0000    0.5000
  band No.  band energies     occupation
    287       3.5720      1.00000
    288       3.6111      1.00000
    289       6.2384      0.00000
    290       6.4391      0.00000
```

```
 spin component 1
 k-point     1 :       0.0000    0.0000    0.0000
  band No.  band energies     occupation
    287       2.7665      1.00000
    288       2.8456      1.00000
    289       6.4378      0.00000
    290       6.8028      0.00000
 spin component 1
 k-point     2 :       0.0000    0.0000    0.5000
  band No.  band energies     occupation
    287       2.7774      1.00000
    288       2.8450      1.00000
    289       6.4344      0.00000
    290       6.7759      0.00000
```

Here the gaps are 6.2384 − 3.6111 = 2.627 eV and 6.4344 − 2.8456 = 3.589 eV, so the hybrid's change is +0.962 eV. HSE06's gaps on the two meshes differ by |3.5744 − 3.5888| = 0.0144 eV.

Heavy atoms' orbitals make up part of the band edges, but the run with spin–orbit coupling gave no result, because it ran out of time.

#### Which transitions are allowed

A transition's oscillator strength along an axis is f = ΔE |r|² / (ħ²/2m), with r the dipole between its two states, read from VASP's file WAVEDER. It is added up over degenerate levels, for one spin. ħ²/2m is 3.810 eV Å². Here and below, physical constants are CODATA's. V1 is the highest filled band and C1 the lowest empty one. Here a transition counts as allowed if f reaches 0.05 along some axis, as forbidden if it stays under 0.001, and as weak in between. These are the lowest at the points of the further run, among those from at most the 11 highest filled bands to at most the 7 lowest empty ones, with r²SCAN+rVV10+U's own energies.

At Γ:

| ΔE (eV) | Spin | From | To | r² along x, y, z (Å²) | f along x | f along y | f along z | Kind |
| --- | --- | --- | --- | --- | --- | --- | --- | --- |
| 2.588 | 1 | V1 (V d 90%) | C1 (Tl p 52% and V d 24%) | 0.0067, 0.0201, 0.0005 | 0.0046 | 0.0136 | 0.0003 | weak |
| 2.625 | 1 | V2 (V d 94%) | C1 (Tl p 52% and V d 24%) | 0.0001, 0.0000, 0.0016 | 0.0001 | 0.0000 | 0.0011 | weak |
| 2.667 | 1 | V3 (V d 93%) | C1 (Tl p 52% and V d 24%) | 0.0001, 0.0354, 0.0028 | 0.0001 | 0.0248 | 0.0020 | weak |
| 2.682 | 1 | V4 (V d 93%) | C1 (Tl p 52% and V d 24%) | 0.0000, 0.0204, 0.0212 | 0.0000 | 0.0144 | 0.0149 | weak |
| 2.685 | 1 | V5 (V d 95%) | C1 (Tl p 52% and V d 24%) | 0.0020, 0.0011, 0.0134 | 0.0014 | 0.0008 | 0.0094 | weak |
| 2.698 | 1 | V6 (V d 95%) | C1 (Tl p 52% and V d 24%) | 0.0034, 0.0006, 0.0000 | 0.0024 | 0.0004 | 0.0000 | weak |
| 2.712 | 1 | V7 (V d 92%) | C1 (Tl p 52% and V d 24%) | 0.0030, 0.0026, 0.0000 | 0.0021 | 0.0018 | 0.0000 | weak |
| 2.716 | 1 | V8 (V d 93%) | C1 (Tl p 52% and V d 24%) | 0.0001, 0.0002, 0.0005 | 0.0001 | 0.0001 | 0.0003 | forbidden |
| 2.772 | 1 | V9 (V d 93%) | C1 (Tl p 52% and V d 24%) | 0.0003, 0.0136, 0.0000 | 0.0002 | 0.0099 | 0.0000 | weak |
| 2.782 | 1 | V10 (V d 94%) | C1 (Tl p 52% and V d 24%) | 0.0004, 0.0003, 0.0005 | 0.0003 | 0.0002 | 0.0003 | forbidden |
| 2.786 | 1 | V11 (V d 95%) | C1 (Tl p 52% and V d 24%) | 0.0001, 0.0001, 0.0000 | 0.0001 | 0.0001 | 0.0000 | forbidden |
| 2.828 | 1 | V1 (V d 90%) | C2 (V d 78% and Tl p 13%) | 0.0000, 0.0128, 0.0151 | 0.0000 | 0.0095 | 0.0112 | weak |

At (0, 0, 0.5):

| ΔE (eV) | Spin | From | To | r² along x, y, z (Å²) | f along x | f along y | f along z | Kind |
| --- | --- | --- | --- | --- | --- | --- | --- | --- |
| 2.581 | 1 | V1 (V d 90%) | C1 (Tl p 52% and V d 25%) | 0.0053, 0.0256, 0.0020 | 0.0036 | 0.0174 | 0.0013 | weak |
| 2.622 | 1 | V2 (V d 93%) | C1 (Tl p 52% and V d 25%) | 0.0000, 0.0001, 0.0001 | 0.0000 | 0.0000 | 0.0001 | forbidden |
| 2.663 | 1 | V3 (V d 94%) | C1 (Tl p 52% and V d 25%) | 0.0000, 0.0183, 0.0002 | 0.0000 | 0.0128 | 0.0002 | weak |
| 2.673 | 1 | V4 (V d 94%) | C1 (Tl p 52% and V d 25%) | 0.0003, 0.0190, 0.0267 | 0.0002 | 0.0133 | 0.0188 | weak |
| 2.680 | 1 | V5 (V d 93%) | C1 (Tl p 52% and V d 25%) | 0.0083, 0.0057, 0.0043 | 0.0059 | 0.0040 | 0.0030 | weak |
| 2.691 | 1 | V6 (V d 95%) | C1 (Tl p 52% and V d 25%) | 0.0000, 0.0066, 0.0026 | 0.0000 | 0.0046 | 0.0018 | weak |
| 2.709 | 1 | V7 (V d 93%) | C1 (Tl p 52% and V d 25%) | 0.0007, 0.0000, 0.0000 | 0.0005 | 0.0000 | 0.0000 | forbidden |
| 2.727 | 1 | V8 (V d 93%) | C1 (Tl p 52% and V d 25%) | 0.0003, 0.0000, 0.0000 | 0.0002 | 0.0000 | 0.0000 | forbidden |
| 2.780 | 1 | V9 (V d 94%) | C1 (Tl p 52% and V d 25%) | 0.0002, 0.0000, 0.0022 | 0.0001 | 0.0000 | 0.0016 | weak |
| 2.782 | 1 | V10 (V d 95%) | C1 (Tl p 52% and V d 25%) | 0.0003, 0.0058, 0.0016 | 0.0003 | 0.0042 | 0.0012 | weak |
| 2.785 | 1 | V11 (V d 95%) | C1 (Tl p 52% and V d 25%) | 0.0001, 0.0001, 0.0014 | 0.0001 | 0.0000 | 0.0010 | weak |
| 2.799 | 1 | V1 (V d 90%) | C2 (V d 78% and Tl p 13%) | 0.0000, 0.0078, 0.0310 | 0.0000 | 0.0057 | 0.0228 | weak |

The lowest transition, at (0, 0, 0.5), goes from V d 90% to Tl p 52% and V d 25%. It is weak, with f = 0.017 along y. None of the transitions listed is allowed.

#### The spectrum

These are rows of VASP's imaginary part, every 0.1 eV and then every 0.5, on the 2×2×1 mesh, from just under the gap, before any shift.

```
  frequency dependent IMAGINARY DIELECTRIC FUNCTION (independent particle, no local field effects) density-density
     E(ev)      X         Y         Z
    2.300000    0.000001    0.000003    0.000000
    2.400000    0.000113    0.000353    0.000024
    2.500000    0.002185    0.007591    0.001393
    2.600000    0.013546    0.047896    0.019699
    2.700000    0.039978    0.108927    0.067133
    2.800000    0.050868    0.105836    0.101708
    2.900000    0.072688    0.094405    0.099086
    3.000000    0.138645    0.142070    0.148359
    3.100000    0.197466    0.203595    0.237172
    3.200000    0.256759    0.254624    0.262844
    3.300000    0.322895    0.363619    0.284094
    3.400000    0.328619    0.547656    0.265436
    3.500000    0.316745    0.743918    0.203849
    3.600000    0.288849    0.707978    0.173752
    3.700000    0.246484    0.523303    0.152786
    3.800000    0.234327    0.428389    0.109366
    3.900000    0.231093    0.292189    0.090018
    4.000000    0.210866    0.156499    0.106094
    4.100000    0.192777    0.123513    0.121069
    4.200000    0.200370    0.146257    0.123985
    4.300000    0.185078    0.169962    0.124622
    4.400000    0.217069    0.223391    0.132618
    4.500000    0.273578    0.324953    0.174279
    4.600000    0.315289    0.606570    0.241327
    4.700000    0.296995    0.806112    0.309889
    4.800000    0.325634    0.772887    0.313168
    4.900000    0.386757    0.903400    0.341627
    5.000000    0.376309    1.095447    0.428212
    5.100000    0.482335    1.120380    0.501980
    5.200000    0.619584    1.348144    0.508551
    5.300000    0.734497    1.758111    0.629681
    5.400000    0.994648    1.434770    0.843122
    5.500000    1.046084    1.211221    1.257177
    5.600000    1.240352    1.512537    1.559900
    5.700000    1.732088    1.826719    1.572636
    5.800000    2.214820    1.963977    1.492802
    5.900000    2.737580    2.277804    1.576165
    6.000000    2.850753    2.593351    1.853310
    6.100000    2.927148    2.754314    2.244170
    6.200000    3.189728    2.640233    2.880812
    6.300000    3.529745    2.615764    3.441817
    6.400000    3.915159    3.013374    3.759492
    6.500000    4.354876    3.432559    4.269449
    6.600000    4.928737    4.030830    4.808605
    6.700000    5.522646    4.497844    5.136360
    6.800000    5.653758    4.889173    5.399572
    6.900000    6.006275    5.784688    5.384522
    7.000000    5.613931    5.763134    5.219050
    7.100000    5.053430    4.859395    5.108712
    7.200000    4.666421    4.230155    4.861402
    7.300000    4.262611    4.092743    4.777478
    7.400000    4.142221    4.119705    4.713931
    7.500000    4.168118    4.181297    4.618308
    7.600000    4.157683    4.321201    4.627695
    7.700000    3.954062    4.199712    4.782670
    7.800000    3.656917    3.905346    4.679574
    7.900000    3.434708    3.718871    4.121016
    8.000000    3.453384    3.378098    3.707456
    8.100000    3.307211    3.047678    3.685223
    8.200000    3.012846    2.857931    3.615383
    8.300000    2.754472    2.867267    3.277958
    8.400000    2.678510    2.866718    3.178831
    8.500000    2.743055    2.743993    3.131101
    8.600000    2.744871    2.683692    2.970210
    8.700000    2.614570    2.651328    2.779695
    8.800000    2.581246    2.696779    2.732641
    8.900000    2.440139    2.669804    2.601708
    9.000000    2.458925    2.648065    2.710747
    9.100000    2.503347    2.636032    2.799103
    9.200000    2.624550    2.935854    2.760364
    9.300000    2.878483    3.308124    2.905447
    9.400000    3.064749    3.372363    3.237071
    9.500000    3.444960    3.452302    3.381502
    9.600000    3.759950    3.841896    3.402144
    9.700000    3.937544    4.118064    3.464481
    9.800000    3.914764    4.033857    3.549449
    9.900000    4.007845    4.081005    3.523865
   10.000000    3.884598    4.195452    3.419246
   10.100000    3.605057    3.917682    3.391953
   10.200000    3.484595    3.782689    3.378933
   10.300000    3.570415    3.847027    3.315061
   10.400000    3.679820    3.899709    3.277375
   10.500000    3.430464    3.729657    3.194884
   10.600000    3.269976    3.510790    3.096317
   10.700000    3.228743    3.325762    3.110458
   10.800000    3.086365    3.197044    3.137414
   10.900000    2.954376    3.177542    3.156226
   11.000000    2.906075    3.211639    3.147264
   11.100000    2.943254    3.229869    3.152003
   11.200000    2.916650    3.163224    3.065755
   11.300000    2.899855    3.062451    2.960961
   11.400000    2.934598    3.069335    2.906376
   11.500000    2.841072    3.086298    2.805805
   11.600000    2.769965    3.107423    2.845667
   11.700000    2.764889    2.992273    2.857599
   11.800000    2.787623    2.868063    2.769994
   11.900000    2.855656    2.897839    2.751205
   12.000000    2.901867    2.948588    2.712610
   12.100000    2.908464    2.889486    2.604540
   12.200000    2.868296    2.789396    2.639963
   12.300000    2.856175    2.735033    2.652612
   12.400000    2.828188    2.675652    2.604532
   12.500000    2.794078    2.644347    2.565487
   13.000000    2.910018    2.891894    2.907463
   13.500000    2.678673    2.810589    3.075925
   14.000000    2.723358    2.494861    2.858880
   14.500000    2.489922    2.369024    2.497105
   15.000000    2.083318    2.208792    2.014900
   15.500000    1.716759    1.797196    1.810008
   16.000000    1.464626    1.465488    1.355323
   16.500000    1.280616    1.334422    1.181286
   17.000000    1.366286    1.350867    1.323627
   17.500000    1.429748    1.277823    1.366446
   18.000000    1.210669    1.145950    1.284512
   18.500000    1.122276    1.086769    1.171229
   19.000000    1.005957    1.046226    1.053048
   19.500000    0.984367    1.013465    1.045676
   20.000000    0.980276    1.035296    0.979147
   20.500000    0.980537    0.991284    0.955580
   21.000000    0.882020    0.883426    0.919299
   21.500000    0.779157    0.788780    0.763791
```

Every transition under 30 eV was moved up by the 0.993 eV that brings the gap to HSE06's, with its dipole kept, and ε₁ was found again. That takes the mean static permittivity from 3.60 to 3.34, with principal values from 3.32 to 3.39.

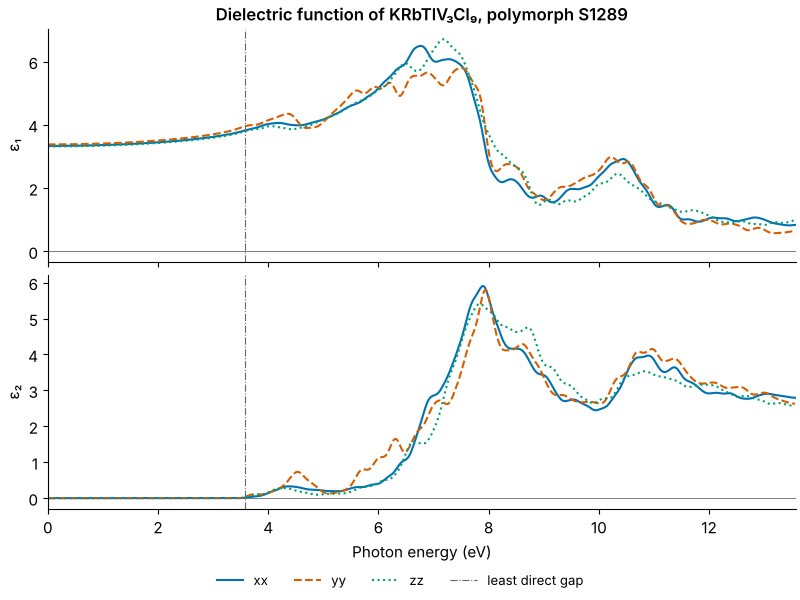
The real (top) and imaginary (bottom) diagonal parts of the dielectric tensor from independent transitions in r²SCAN+rVV10+U, moved up by 0.99 eV to HSE06's gap, smoothed by 0.05 eV.

The table gives the tensor that results, in the axes above, each value as a mean over 0.02 eV. The complex index is n + ik = √ε, the absorption coefficient is α = 4πk/λ, and the reflectance face on is |(√ε − 1)/(√ε + 1)|². In the table n, k and α are those of the mean of the tensor's diagonal, and R is the mean over its three principal polarisations.

| Energy (eV) | ε₁ xx | ε₁ yy | ε₁ zz | ε₁ xy | ε₁ xz | ε₁ yz | ε₂ xx | ε₂ yy | ε₂ zz | ε₂ xy | ε₂ xz | ε₂ yz | n | k | α (1/µm) | R (%) |
| --- | --- | --- | --- | --- | --- | --- | --- | --- | --- | --- | --- | --- | --- | --- | --- | --- |
| 0.0 | 3.33 | 3.38 | 3.32 | 0.02 | 0.00 | 0.00 | 0.00 | 0.00 | 0.00 | 0.00 | 0.00 | 0.00 | 1.829 | 0.000 | 0.00 | 8.6 |
| 0.5 | 3.34 | 3.39 | 3.32 | 0.02 | 0.00 | 0.00 | 0.00 | 0.00 | 0.00 | 0.00 | 0.00 | 0.00 | 1.831 | 0.000 | 0.00 | 8.6 |
| 1.0 | 3.36 | 3.41 | 3.34 | 0.02 | 0.00 | 0.00 | 0.00 | 0.00 | 0.00 | 0.00 | 0.00 | 0.00 | 1.836 | 0.000 | 0.00 | 8.7 |
| 1.5 | 3.40 | 3.45 | 3.38 | 0.03 | 0.00 | 0.00 | 0.00 | 0.00 | 0.00 | 0.00 | 0.00 | 0.00 | 1.846 | 0.000 | 0.00 | 8.8 |
| 2.0 | 3.45 | 3.50 | 3.43 | 0.03 | 0.00 | 0.00 | 0.00 | 0.00 | 0.00 | 0.00 | 0.00 | 0.00 | 1.860 | 0.000 | 0.00 | 9.0 |
| 2.5 | 3.52 | 3.58 | 3.50 | 0.03 | 0.00 | 0.00 | 0.00 | 0.00 | 0.00 | 0.00 | 0.00 | 0.00 | 1.880 | 0.000 | 0.00 | 9.3 |
| 2.6 | 3.54 | 3.60 | 3.51 | 0.03 | 0.00 | 0.00 | 0.00 | 0.00 | 0.00 | 0.00 | 0.00 | 0.00 | 1.884 | 0.000 | 0.00 | 9.4 |
| 2.7 | 3.56 | 3.63 | 3.53 | 0.03 | 0.00 | 0.00 | 0.00 | 0.00 | 0.00 | 0.00 | 0.00 | 0.00 | 1.890 | 0.000 | 0.00 | 9.5 |
| 2.8 | 3.58 | 3.65 | 3.55 | 0.03 | 0.00 | 0.00 | 0.00 | 0.00 | 0.00 | 0.00 | 0.00 | 0.00 | 1.895 | 0.000 | 0.00 | 9.6 |
| 2.9 | 3.60 | 3.67 | 3.57 | 0.04 | 0.00 | 0.00 | 0.00 | 0.00 | 0.00 | 0.00 | 0.00 | 0.00 | 1.901 | 0.000 | 0.00 | 9.6 |
| 3.0 | 3.62 | 3.70 | 3.59 | 0.04 | 0.00 | 0.00 | 0.00 | 0.00 | 0.00 | 0.00 | 0.00 | 0.00 | 1.907 | 0.000 | 0.00 | 9.7 |
| 3.1 | 3.65 | 3.73 | 3.62 | 0.04 | 0.00 | 0.00 | 0.00 | 0.00 | 0.00 | 0.00 | 0.00 | 0.00 | 1.914 | 0.000 | 0.00 | 9.8 |
| 3.2 | 3.67 | 3.76 | 3.65 | 0.04 | 0.00 | 0.00 | 0.00 | 0.00 | 0.00 | 0.00 | 0.00 | 0.00 | 1.922 | 0.000 | 0.00 | 10.0 |
| 3.3 | 3.71 | 3.80 | 3.68 | 0.04 | 0.00 | 0.00 | 0.00 | 0.00 | 0.00 | 0.00 | 0.00 | 0.00 | 1.931 | 0.000 | 0.00 | 10.1 |
| 3.4 | 3.74 | 3.85 | 3.71 | 0.04 | -0.01 | 0.00 | 0.00 | 0.00 | 0.00 | 0.00 | 0.00 | 0.00 | 1.941 | 0.000 | 0.00 | 10.2 |
| 3.5 | 3.78 | 3.91 | 3.76 | 0.05 | -0.01 | 0.00 | 0.00 | 0.00 | 0.00 | 0.00 | 0.00 | 0.00 | 1.954 | 0.000 | 0.00 | 10.4 |
| 3.6 | 3.83 | 3.98 | 3.82 | 0.06 | -0.01 | 0.00 | 0.01 | 0.05 | 0.02 | 0.00 | -0.01 | 0.01 | 1.969 | 0.008 | 0.28 | 10.6 |
| 3.7 | 3.88 | 3.99 | 3.85 | 0.06 | -0.01 | 0.00 | 0.04 | 0.11 | 0.07 | 0.01 | -0.02 | 0.00 | 1.976 | 0.019 | 0.70 | 10.8 |
| 3.8 | 3.92 | 4.00 | 3.86 | 0.06 | 0.01 | 0.00 | 0.05 | 0.10 | 0.10 | 0.01 | -0.02 | 0.00 | 1.982 | 0.022 | 0.83 | 10.8 |
| 3.9 | 3.98 | 4.07 | 3.90 | 0.07 | 0.01 | 0.00 | 0.08 | 0.10 | 0.10 | 0.01 | -0.01 | 0.00 | 1.996 | 0.023 | 0.90 | 11.0 |
| 4.0 | 4.03 | 4.15 | 3.97 | 0.07 | 0.02 | 0.00 | 0.14 | 0.15 | 0.15 | 0.01 | -0.01 | 0.00 | 2.013 | 0.037 | 1.49 | 11.3 |
| 4.1 | 4.05 | 4.20 | 3.96 | 0.09 | 0.03 | 0.00 | 0.20 | 0.21 | 0.24 | 0.00 | 0.02 | 0.00 | 2.018 | 0.053 | 2.21 | 11.4 |
| 4.2 | 4.07 | 4.27 | 3.92 | 0.12 | -0.01 | 0.00 | 0.26 | 0.26 | 0.27 | 0.01 | 0.03 | -0.01 | 2.023 | 0.065 | 2.77 | 11.5 |
| 4.3 | 4.04 | 4.34 | 3.90 | 0.16 | -0.01 | 0.01 | 0.33 | 0.37 | 0.28 | 0.04 | 0.00 | 0.00 | 2.025 | 0.081 | 3.52 | 11.5 |
| 4.4 | 4.00 | 4.36 | 3.86 | 0.18 | -0.01 | 0.01 | 0.33 | 0.56 | 0.26 | 0.13 | 0.01 | 0.01 | 2.020 | 0.095 | 4.24 | 11.5 |
| 4.5 | 3.99 | 4.19 | 3.87 | 0.10 | -0.01 | -0.01 | 0.32 | 0.75 | 0.20 | 0.22 | 0.00 | 0.01 | 2.007 | 0.105 | 4.80 | 11.4 |
| 4.6 | 3.98 | 3.94 | 3.92 | -0.01 | -0.01 | -0.01 | 0.29 | 0.69 | 0.17 | 0.22 | -0.01 | -0.01 | 1.989 | 0.097 | 4.50 | 11.1 |
| 4.7 | 4.02 | 3.90 | 3.95 | -0.06 | 0.00 | 0.01 | 0.25 | 0.51 | 0.15 | 0.17 | 0.00 | -0.01 | 1.990 | 0.076 | 3.63 | 11.1 |
| 4.8 | 4.07 | 3.91 | 4.01 | -0.11 | -0.01 | 0.01 | 0.23 | 0.42 | 0.11 | 0.13 | 0.01 | 0.00 | 2.000 | 0.063 | 3.08 | 11.2 |
| 4.9 | 4.12 | 3.94 | 4.10 | -0.12 | -0.02 | 0.01 | 0.23 | 0.28 | 0.09 | 0.04 | 0.01 | 0.00 | 2.014 | 0.050 | 2.47 | 11.3 |
| 5.0 | 4.16 | 4.08 | 4.18 | -0.08 | -0.02 | 0.01 | 0.21 | 0.15 | 0.11 | 0.00 | -0.02 | 0.02 | 2.035 | 0.038 | 1.95 | 11.7 |
| 5.1 | 4.24 | 4.27 | 4.24 | -0.04 | 0.00 | -0.01 | 0.19 | 0.12 | 0.12 | -0.02 | -0.02 | 0.01 | 2.062 | 0.035 | 1.82 | 12.0 |
| 5.2 | 4.32 | 4.43 | 4.31 | -0.01 | 0.00 | -0.01 | 0.20 | 0.15 | 0.12 | -0.02 | -0.01 | 0.00 | 2.086 | 0.038 | 1.99 | 12.4 |
| 5.3 | 4.41 | 4.58 | 4.39 | 0.00 | 0.00 | -0.01 | 0.19 | 0.17 | 0.13 | -0.02 | 0.00 | 0.00 | 2.112 | 0.038 | 2.06 | 12.8 |
| 5.4 | 4.52 | 4.76 | 4.50 | 0.02 | -0.01 | 0.01 | 0.22 | 0.23 | 0.13 | -0.05 | 0.00 | 0.00 | 2.144 | 0.045 | 2.47 | 13.2 |
| 5.5 | 4.60 | 4.96 | 4.62 | 0.08 | -0.02 | -0.01 | 0.27 | 0.33 | 0.18 | -0.07 | -0.01 | 0.03 | 2.175 | 0.060 | 3.34 | 13.7 |
| 5.6 | 4.67 | 5.13 | 4.72 | 0.17 | -0.02 | -0.05 | 0.31 | 0.62 | 0.25 | -0.05 | -0.02 | 0.02 | 2.201 | 0.089 | 5.05 | 14.1 |
| 5.7 | 4.75 | 5.00 | 4.77 | 0.25 | -0.03 | -0.07 | 0.30 | 0.83 | 0.31 | 0.04 | -0.03 | -0.05 | 2.202 | 0.109 | 6.30 | 14.2 |
| 5.8 | 4.89 | 5.00 | 4.84 | 0.27 | 0.00 | 0.01 | 0.34 | 0.76 | 0.32 | 0.18 | -0.06 | -0.07 | 2.219 | 0.106 | 6.24 | 14.5 |
| 5.9 | 4.99 | 5.22 | 4.98 | 0.19 | 0.04 | 0.02 | 0.38 | 0.91 | 0.34 | 0.33 | -0.03 | -0.02 | 2.254 | 0.121 | 7.24 | 15.0 |
| 6.0 | 5.15 | 5.16 | 5.12 | 0.04 | 0.00 | -0.03 | 0.38 | 1.15 | 0.43 | 0.38 | -0.01 | -0.05 | 2.273 | 0.144 | 8.78 | 15.4 |
| 6.1 | 5.36 | 5.16 | 5.20 | -0.04 | 0.00 | 0.04 | 0.50 | 1.12 | 0.51 | 0.36 | -0.05 | -0.12 | 2.294 | 0.155 | 9.56 | 15.7 |
| 6.2 | 5.49 | 5.40 | 5.36 | -0.14 | 0.06 | 0.15 | 0.62 | 1.33 | 0.51 | 0.39 | -0.05 | -0.02 | 2.334 | 0.176 | 11.03 | 16.3 |
| 6.3 | 5.71 | 5.13 | 5.62 | -0.30 | 0.06 | 0.06 | 0.74 | 1.76 | 0.64 | 0.32 | -0.01 | 0.08 | 2.353 | 0.222 | 14.19 | 16.8 |
| 6.4 | 5.84 | 4.82 | 5.85 | -0.32 | 0.04 | 0.00 | 1.00 | 1.41 | 0.86 | 0.17 | 0.01 | 0.05 | 2.357 | 0.231 | 14.99 | 16.8 |
| 6.5 | 5.93 | 5.26 | 5.99 | -0.30 | 0.05 | -0.01 | 1.05 | 1.22 | 1.28 | 0.13 | -0.01 | 0.01 | 2.406 | 0.246 | 16.22 | 17.5 |
| 6.6 | 6.32 | 5.55 | 5.79 | -0.33 | 0.08 | 0.01 | 1.28 | 1.55 | 1.58 | 0.07 | 0.03 | -0.01 | 2.444 | 0.300 | 20.09 | 18.2 |
| 6.7 | 6.48 | 5.55 | 5.67 | -0.31 | 0.05 | 0.04 | 1.77 | 1.87 | 1.57 | 0.03 | 0.09 | 0.00 | 2.454 | 0.354 | 24.03 | 18.6 |
| 6.8 | 6.52 | 5.56 | 5.79 | -0.32 | -0.01 | 0.04 | 2.25 | 1.96 | 1.49 | -0.01 | 0.09 | 0.06 | 2.471 | 0.385 | 26.51 | 18.9 |
| 6.9 | 6.27 | 5.70 | 6.10 | -0.36 | -0.03 | -0.06 | 2.77 | 2.29 | 1.59 | -0.04 | 0.08 | 0.03 | 2.495 | 0.444 | 31.07 | 19.6 |
| 7.0 | 5.97 | 5.52 | 6.38 | -0.34 | -0.11 | 0.00 | 2.86 | 2.61 | 1.89 | -0.18 | 0.07 | -0.06 | 2.490 | 0.492 | 34.93 | 19.9 |
| 7.1 | 6.02 | 5.32 | 6.63 | -0.28 | -0.11 | 0.05 | 2.93 | 2.76 | 2.27 | -0.18 | -0.01 | -0.03 | 2.504 | 0.529 | 38.10 | 20.3 |
| 7.2 | 6.06 | 5.21 | 6.75 | -0.32 | -0.14 | 0.10 | 3.21 | 2.62 | 2.91 | -0.27 | -0.09 | 0.01 | 2.518 | 0.579 | 42.25 | 20.7 |
| 7.3 | 6.09 | 5.53 | 6.52 | -0.19 | -0.02 | 0.07 | 3.54 | 2.63 | 3.46 | -0.40 | -0.18 | 0.09 | 2.539 | 0.632 | 46.76 | 21.4 |
| 7.4 | 6.01 | 5.75 | 6.36 | -0.08 | 0.08 | 0.00 | 3.95 | 3.05 | 3.81 | -0.37 | -0.07 | 0.10 | 2.557 | 0.704 | 52.83 | 22.2 |
| 7.5 | 5.89 | 5.82 | 6.21 | -0.01 | -0.02 | -0.02 | 4.41 | 3.48 | 4.31 | -0.41 | -0.05 | 0.05 | 2.569 | 0.792 | 60.17 | 23.1 |
| 7.6 | 5.67 | 5.73 | 5.80 | 0.10 | 0.01 | 0.00 | 4.97 | 4.09 | 4.82 | -0.34 | -0.12 | 0.08 | 2.559 | 0.904 | 69.60 | 24.1 |
| 7.7 | 5.03 | 5.36 | 5.32 | 0.16 | 0.07 | -0.08 | 5.51 | 4.52 | 5.14 | -0.32 | -0.20 | 0.07 | 2.502 | 1.011 | 78.89 | 24.7 |
| 7.8 | 4.46 | 5.19 | 4.75 | 0.22 | 0.28 | -0.11 | 5.68 | 4.93 | 5.43 | -0.22 | -0.11 | 0.01 | 2.448 | 1.092 | 86.35 | 25.2 |
| 7.9 | 3.66 | 4.51 | 4.08 | 0.21 | 0.23 | -0.06 | 6.01 | 5.85 | 5.37 | -0.09 | 0.05 | -0.09 | 2.358 | 1.218 | 97.49 | 26.1 |
| 8.0 | 2.70 | 3.03 | 3.72 | 0.01 | 0.25 | 0.03 | 5.57 | 5.67 | 5.22 | -0.14 | 0.14 | -0.05 | 2.177 | 1.261 | 102.24 | 25.6 |
| 8.1 | 2.40 | 2.51 | 3.32 | 0.15 | 0.09 | 0.05 | 5.04 | 4.81 | 5.10 | -0.36 | 0.27 | -0.03 | 2.054 | 1.213 | 99.61 | 24.0 |
| 8.2 | 2.17 | 2.57 | 3.10 | 0.38 | -0.04 | 0.06 | 4.63 | 4.21 | 4.83 | -0.28 | 0.19 | 0.05 | 1.983 | 1.148 | 95.45 | 22.5 |
| 8.3 | 2.22 | 2.78 | 3.01 | 0.49 | -0.09 | -0.01 | 4.23 | 4.10 | 4.78 | -0.10 | 0.13 | 0.07 | 1.974 | 1.108 | 93.18 | 21.8 |
| 8.4 | 2.30 | 2.74 | 2.78 | 0.47 | -0.09 | -0.02 | 4.15 | 4.12 | 4.70 | 0.11 | 0.02 | 0.04 | 1.957 | 1.105 | 94.05 | 21.5 |
| 8.5 | 2.23 | 2.70 | 2.68 | 0.39 | -0.01 | -0.05 | 4.16 | 4.18 | 4.61 | 0.28 | 0.01 | 0.04 | 1.942 | 1.112 | 95.79 | 21.5 |
| 8.6 | 2.01 | 2.46 | 2.56 | 0.16 | 0.01 | -0.05 | 4.15 | 4.32 | 4.64 | 0.38 | 0.04 | -0.02 | 1.911 | 1.143 | 99.67 | 21.8 |
| 8.7 | 1.76 | 2.02 | 2.27 | 0.01 | 0.00 | 0.00 | 3.94 | 4.19 | 4.79 | 0.28 | 0.05 | -0.01 | 1.840 | 1.170 | 103.15 | 21.9 |
| 8.8 | 1.67 | 1.86 | 1.70 | -0.06 | 0.00 | 0.00 | 3.63 | 3.89 | 4.65 | 0.26 | 0.07 | -0.01 | 1.755 | 1.155 | 103.04 | 21.3 |
| 8.9 | 1.77 | 1.71 | 1.41 | -0.17 | -0.01 | 0.02 | 3.44 | 3.70 | 4.09 | 0.15 | 0.09 | 0.03 | 1.690 | 1.107 | 99.83 | 20.1 |
| 9.0 | 1.74 | 1.60 | 1.57 | -0.17 | -0.07 | -0.03 | 3.45 | 3.36 | 3.70 | 0.00 | 0.10 | 0.04 | 1.659 | 1.056 | 96.32 | 18.9 |
| 9.1 | 1.55 | 1.68 | 1.67 | -0.06 | -0.08 | -0.03 | 3.28 | 3.03 | 3.67 | -0.12 | 0.02 | 0.03 | 1.635 | 1.018 | 93.88 | 18.0 |
| 9.2 | 1.56 | 1.91 | 1.50 | 0.07 | -0.04 | -0.05 | 2.99 | 2.85 | 3.59 | -0.10 | 0.04 | -0.01 | 1.613 | 0.974 | 90.83 | 17.1 |
| 9.3 | 1.68 | 2.05 | 1.49 | 0.10 | -0.08 | 0.00 | 2.74 | 2.87 | 3.27 | 0.01 | 0.04 | -0.01 | 1.608 | 0.921 | 86.80 | 16.0 |
| 9.4 | 1.91 | 2.03 | 1.63 | 0.03 | -0.09 | -0.01 | 2.69 | 2.86 | 3.18 | 0.03 | -0.01 | 0.02 | 1.630 | 0.893 | 85.04 | 15.5 |
| 9.5 | 1.99 | 2.09 | 1.60 | 0.04 | -0.04 | -0.03 | 2.75 | 2.73 | 3.13 | -0.03 | -0.02 | 0.02 | 1.632 | 0.879 | 84.66 | 15.3 |
| 9.6 | 1.95 | 2.18 | 1.56 | 0.11 | -0.06 | -0.02 | 2.74 | 2.69 | 2.95 | -0.01 | 0.01 | 0.02 | 1.624 | 0.860 | 83.66 | 14.9 |
| 9.7 | 2.00 | 2.30 | 1.71 | 0.10 | -0.06 | -0.04 | 2.62 | 2.65 | 2.78 | 0.05 | -0.03 | 0.01 | 1.636 | 0.820 | 80.65 | 14.2 |
| 9.8 | 2.05 | 2.37 | 1.78 | 0.07 | -0.03 | -0.04 | 2.58 | 2.70 | 2.73 | 0.07 | -0.05 | 0.01 | 1.649 | 0.809 | 80.33 | 14.1 |
| 9.9 | 2.17 | 2.42 | 1.97 | 0.02 | 0.00 | -0.05 | 2.44 | 2.67 | 2.61 | 0.05 | -0.03 | -0.01 | 1.668 | 0.771 | 77.32 | 13.5 |
| 10.0 | 2.39 | 2.54 | 2.15 | 0.04 | -0.01 | -0.05 | 2.46 | 2.64 | 2.72 | -0.01 | 0.01 | 0.01 | 1.714 | 0.761 | 77.12 | 13.7 |
| 10.1 | 2.53 | 2.79 | 2.16 | 0.15 | -0.04 | -0.11 | 2.51 | 2.65 | 2.79 | 0.01 | -0.01 | -0.02 | 1.751 | 0.757 | 77.47 | 14.1 |
| 10.2 | 2.75 | 3.01 | 2.26 | 0.15 | -0.03 | -0.06 | 2.65 | 2.96 | 2.77 | 0.13 | -0.01 | -0.11 | 1.808 | 0.772 | 79.76 | 14.8 |
| 10.3 | 2.82 | 2.92 | 2.47 | 0.05 | -0.03 | 0.01 | 2.88 | 3.32 | 2.92 | 0.21 | -0.02 | -0.09 | 1.848 | 0.823 | 85.94 | 15.9 |
| 10.4 | 2.92 | 2.75 | 2.44 | -0.06 | -0.04 | 0.02 | 3.08 | 3.38 | 3.25 | 0.15 | -0.02 | -0.03 | 1.860 | 0.870 | 91.72 | 16.8 |
| 10.5 | 2.91 | 2.83 | 2.23 | -0.07 | -0.02 | -0.02 | 3.48 | 3.48 | 3.39 | 0.06 | -0.07 | -0.04 | 1.872 | 0.921 | 98.04 | 17.7 |
| 10.6 | 2.66 | 2.81 | 2.10 | -0.02 | 0.06 | 0.01 | 3.78 | 3.87 | 3.41 | 0.03 | -0.01 | -0.07 | 1.870 | 0.986 | 105.91 | 18.8 |
| 10.7 | 2.31 | 2.39 | 2.02 | -0.03 | -0.01 | 0.02 | 3.94 | 4.12 | 3.47 | 0.01 | 0.05 | -0.05 | 1.828 | 1.051 | 113.97 | 19.6 |
| 10.8 | 2.08 | 2.14 | 1.87 | 0.03 | -0.04 | 0.03 | 3.90 | 4.02 | 3.54 | -0.04 | 0.01 | -0.05 | 1.783 | 1.072 | 117.32 | 19.8 |
| 10.9 | 1.84 | 2.03 | 1.68 | 0.12 | -0.06 | 0.05 | 4.00 | 4.10 | 3.52 | 0.02 | 0.01 | -0.04 | 1.752 | 1.105 | 122.12 | 20.3 |
| 11.0 | 1.48 | 1.67 | 1.59 | 0.09 | -0.07 | 0.05 | 3.87 | 4.19 | 3.43 | 0.09 | -0.05 | -0.01 | 1.691 | 1.132 | 126.25 | 20.6 |
| 11.1 | 1.37 | 1.41 | 1.53 | 0.06 | -0.03 | 0.03 | 3.58 | 3.88 | 3.38 | 0.10 | -0.06 | -0.02 | 1.632 | 1.107 | 124.59 | 19.9 |
| 11.2 | 1.47 | 1.49 | 1.45 | 0.07 | -0.03 | 0.04 | 3.49 | 3.79 | 3.37 | 0.11 | -0.07 | 0.00 | 1.630 | 1.088 | 123.54 | 19.5 |
| 11.3 | 1.47 | 1.40 | 1.38 | 0.04 | 0.01 | 0.02 | 3.59 | 3.86 | 3.32 | 0.17 | -0.11 | -0.04 | 1.624 | 1.105 | 126.57 | 19.8 |
| 11.4 | 1.19 | 1.18 | 1.31 | -0.05 | 0.08 | 0.09 | 3.67 | 3.90 | 3.28 | 0.15 | -0.07 | -0.02 | 1.588 | 1.139 | 131.56 | 20.5 |
| 11.5 | 0.98 | 0.92 | 1.23 | -0.03 | 0.09 | 0.05 | 3.41 | 3.72 | 3.18 | 0.07 | -0.01 | 0.05 | 1.523 | 1.128 | 131.48 | 20.2 |
| 11.6 | 1.03 | 0.86 | 1.27 | 0.01 | 0.08 | 0.01 | 3.26 | 3.48 | 3.08 | 0.11 | 0.04 | 0.02 | 1.499 | 1.092 | 128.43 | 19.4 |
| 11.7 | 0.99 | 0.88 | 1.31 | -0.03 | 0.00 | 0.02 | 3.22 | 3.31 | 3.11 | 0.11 | 0.09 | 0.00 | 1.490 | 1.078 | 127.87 | 19.1 |
| 11.8 | 0.93 | 0.93 | 1.27 | -0.02 | -0.08 | 0.04 | 3.09 | 3.20 | 3.14 | 0.10 | 0.00 | 0.02 | 1.476 | 1.065 | 127.36 | 18.8 |
| 11.9 | 0.96 | 1.01 | 1.21 | -0.01 | 0.00 | 0.03 | 2.95 | 3.19 | 3.17 | 0.12 | -0.06 | 0.02 | 1.473 | 1.053 | 127.00 | 18.5 |
| 12.0 | 1.05 | 1.00 | 1.13 | -0.07 | 0.04 | 0.05 | 2.90 | 3.21 | 3.15 | 0.14 | -0.01 | 0.03 | 1.470 | 1.050 | 127.69 | 18.4 |
| 12.1 | 1.07 | 0.93 | 1.04 | -0.09 | 0.00 | 0.02 | 2.94 | 3.23 | 3.14 | 0.08 | 0.04 | 0.07 | 1.463 | 1.060 | 130.05 | 18.6 |
| 12.2 | 1.04 | 0.85 | 0.94 | -0.06 | -0.04 | -0.03 | 2.92 | 3.15 | 3.05 | 0.07 | 0.01 | 0.04 | 1.436 | 1.059 | 130.96 | 18.6 |
| 12.3 | 1.06 | 0.86 | 0.93 | -0.07 | -0.03 | -0.01 | 2.91 | 3.06 | 2.96 | 0.06 | -0.05 | 0.02 | 1.427 | 1.042 | 129.93 | 18.2 |
| 12.4 | 0.99 | 0.89 | 0.90 | -0.04 | 0.02 | -0.01 | 2.93 | 3.08 | 2.91 | 0.03 | -0.04 | 0.02 | 1.421 | 1.046 | 131.48 | 18.3 |
| 12.5 | 0.94 | 0.84 | 0.92 | 0.02 | 0.02 | -0.01 | 2.83 | 3.08 | 2.80 | 0.09 | -0.03 | 0.01 | 1.404 | 1.035 | 131.12 | 18.0 |
| 12.6 | 0.99 | 0.76 | 0.98 | -0.05 | 0.03 | 0.01 | 2.77 | 3.10 | 2.84 | 0.15 | -0.02 | 0.01 | 1.406 | 1.033 | 131.89 | 18.0 |
| 12.7 | 1.03 | 0.64 | 0.89 | -0.10 | 0.03 | 0.00 | 2.76 | 2.98 | 2.85 | 0.12 | 0.00 | 0.04 | 1.387 | 1.034 | 133.05 | 18.0 |
| 12.8 | 1.08 | 0.71 | 0.86 | -0.12 | 0.02 | -0.02 | 2.79 | 2.87 | 2.77 | 0.11 | 0.02 | 0.03 | 1.384 | 1.015 | 131.70 | 17.6 |
| 12.9 | 1.06 | 0.76 | 0.87 | -0.13 | -0.01 | -0.04 | 2.86 | 2.90 | 2.75 | 0.08 | -0.01 | 0.01 | 1.391 | 1.019 | 133.24 | 17.7 |
| 13.0 | 1.01 | 0.69 | 0.83 | -0.12 | 0.02 | -0.02 | 2.90 | 2.95 | 2.70 | 0.08 | -0.03 | 0.00 | 1.382 | 1.032 | 136.01 | 18.0 |
| 13.1 | 0.92 | 0.58 | 0.88 | -0.17 | 0.05 | -0.02 | 2.91 | 2.88 | 2.61 | 0.10 | 0.00 | 0.00 | 1.361 | 1.028 | 136.55 | 18.0 |
| 13.2 | 0.88 | 0.57 | 0.94 | -0.21 | 0.03 | 0.00 | 2.87 | 2.78 | 2.65 | 0.02 | 0.05 | -0.01 | 1.356 | 1.020 | 136.44 | 17.8 |
| 13.3 | 0.85 | 0.59 | 0.89 | -0.16 | -0.02 | -0.01 | 2.85 | 2.73 | 2.65 | -0.04 | 0.03 | 0.02 | 1.347 | 1.018 | 137.26 | 17.8 |
| 13.4 | 0.82 | 0.60 | 0.91 | -0.13 | -0.02 | -0.04 | 2.83 | 2.67 | 2.60 | -0.02 | -0.01 | 0.00 | 1.340 | 1.008 | 136.93 | 17.5 |
| 13.5 | 0.82 | 0.63 | 0.95 | -0.14 | 0.03 | -0.01 | 2.79 | 2.64 | 2.56 | -0.03 | 0.00 | -0.05 | 1.339 | 0.996 | 136.24 | 17.2 |
| 14.0 | 0.64 | 0.58 | 0.94 | -0.12 | 0.01 | -0.03 | 2.91 | 2.89 | 2.91 | -0.08 | -0.05 | 0.00 | 1.362 | 1.066 | 151.26 | 18.9 |
| 14.5 | 0.35 | 0.08 | 0.43 | -0.14 | 0.02 | 0.00 | 2.68 | 2.81 | 3.07 | -0.10 | 0.06 | -0.03 | 1.256 | 1.136 | 166.90 | 21.3 |
| 15.0 | 0.10 | 0.04 | -0.09 | -0.02 | -0.03 | 0.01 | 2.72 | 2.48 | 2.85 | -0.13 | 0.00 | -0.01 | 1.162 | 1.155 | 175.55 | 22.6 |
| 15.5 | -0.22 | 0.01 | -0.29 | 0.19 | -0.01 | 0.02 | 2.49 | 2.37 | 2.49 | -0.03 | 0.00 | -0.02 | 1.069 | 1.146 | 179.99 | 23.6 |
| 16.0 | -0.33 | -0.31 | -0.42 | 0.01 | -0.02 | 0.00 | 2.08 | 2.20 | 2.01 | 0.04 | -0.03 | 0.04 | 0.941 | 1.114 | 180.63 | 24.9 |
| 16.5 | -0.37 | -0.43 | -0.47 | 0.00 | 0.00 | 0.03 | 1.71 | 1.79 | 1.80 | 0.04 | 0.00 | 0.01 | 0.834 | 1.058 | 176.91 | 25.6 |
| 17.0 | -0.22 | -0.30 | -0.32 | 0.02 | 0.03 | -0.04 | 1.46 | 1.46 | 1.35 | 0.03 | -0.02 | 0.00 | 0.766 | 0.931 | 160.35 | 23.2 |
| 17.5 | -0.04 | -0.09 | -0.03 | -0.08 | -0.03 | 0.01 | 1.28 | 1.34 | 1.18 | 0.05 | 0.00 | 0.01 | 0.779 | 0.813 | 144.24 | 18.5 |
| 18.0 | 0.07 | -0.03 | 0.15 | -0.09 | 0.03 | 0.01 | 1.36 | 1.35 | 1.32 | 0.01 | 0.03 | 0.03 | 0.840 | 0.800 | 145.96 | 16.6 |
| 18.5 | -0.05 | -0.09 | 0.07 | -0.01 | 0.01 | -0.02 | 1.43 | 1.27 | 1.37 | -0.08 | -0.03 | -0.01 | 0.817 | 0.830 | 155.58 | 18.2 |
| 19.0 | -0.10 | -0.03 | -0.03 | 0.04 | 0.03 | -0.02 | 1.20 | 1.14 | 1.28 | -0.03 | 0.02 | -0.01 | 0.761 | 0.795 | 153.17 | 18.5 |
| 19.5 | -0.08 | -0.04 | -0.04 | 0.02 | 0.00 | -0.02 | 1.12 | 1.08 | 1.17 | 0.00 | 0.03 | 0.00 | 0.732 | 0.767 | 151.67 | 18.4 |
| 20.0 | -0.02 | 0.08 | -0.01 | 0.03 | 0.00 | -0.03 | 1.00 | 1.05 | 1.05 | 0.02 | 0.01 | -0.02 | 0.724 | 0.714 | 144.72 | 16.9 |
| 20.5 | 0.03 | 0.12 | 0.00 | 0.05 | 0.00 | 0.00 | 0.98 | 1.02 | 1.05 | 0.02 | 0.01 | 0.00 | 0.732 | 0.694 | 144.21 | 16.0 |
| 21.0 | 0.09 | 0.05 | -0.04 | -0.02 | 0.01 | 0.01 | 0.98 | 1.04 | 0.98 | -0.01 | 0.04 | -0.01 | 0.718 | 0.696 | 148.09 | 16.4 |
| 21.5 | 0.00 | 0.00 | 0.02 | 0.00 | 0.00 | 0.01 | 0.98 | 0.99 | 0.95 | 0.02 | 0.00 | 0.01 | 0.700 | 0.696 | 151.72 | 17.0 |
| 22.0 | -0.05 | -0.07 | -0.04 | 0.00 | -0.01 | -0.02 | 0.88 | 0.88 | 0.92 | 0.01 | -0.01 | -0.01 | 0.649 | 0.688 | 153.49 | 18.7 |
| 22.5 | -0.06 | -0.15 | -0.12 | -0.06 | 0.01 | 0.01 | 0.78 | 0.79 | 0.76 | 0.00 | 0.01 | 0.00 | 0.581 | 0.670 | 152.83 | 21.2 |

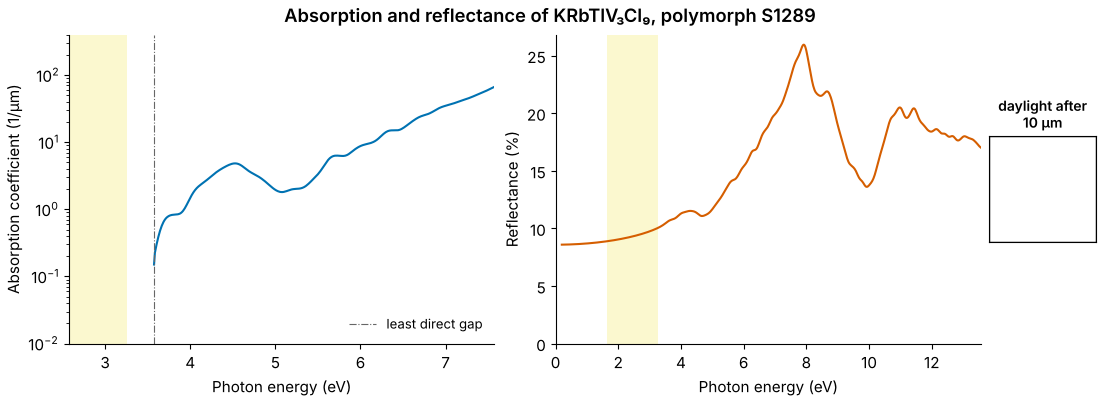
The absorption coefficient of the mean permittivity (left), and the reflectance face on as a mean over polarisations, smoothed by 0.05 eV (middle), moved up by 0.99 eV to HSE06's gap. Yellow marks the visible range. The square is the colour of daylight after 10 µm of the crystal, with no loss to reflection.

Daylight that has passed 10 µm of the crystal has the CIELAB coordinates L* 100, a* 0, b* 0, which is colourless. With no shift it has L* 99, a* -27, b* 89, which is yellow. Daylight and the eye are the CIE's standards, D65 and the observer of 1931. Excitons, which are left out, absorb below the gap, and so could colour it.

These are the most prominent peaks of the mean ε₂ between bands below 14 eV, after smoothing by 0.1 eV. The shares are those of the transitions within 0.25 eV of each, by the shells on which they start and end.

| Energy (eV) | ε₂ | Largest shares |
| --- | --- | --- |
| 4.50 | 0.39 | V d → V d 79% |
| 7.90 | 5.50 | Cl p → V d 57% and Cl p → Tl p 12% |
| 10.86 | 3.84 | Cl p → V d 14%, Cl p → K d 12% and Cl p → Rb d 11% |

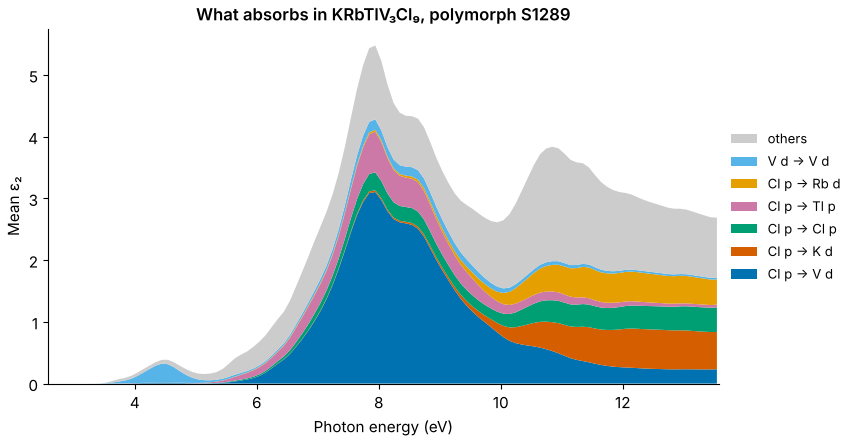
The mean ε₂, moved up by 0.99 eV to HSE06's gap, smoothed by 0.1 eV and split by the shells on which its transitions start and end. The shares are those at the coarser mesh's points, by the states' weights in the atoms' spheres.

#### Energy loss and films

A fast electron loses energy in proportion to −Im(1/ε), which peaks at a plasmon, where ε₁ passes through zero. A peak at which ε₁ stays far from zero comes from transitions between bands, and the main plasmon can lie above the range shown. Local fields, which are left out, move such peaks, and transitions above 30 eV count here only by their static part. The curve is highest near the end of its range, and isn't reliable there, since local fields can damp such a rise strongly and the calculated bands are running out.

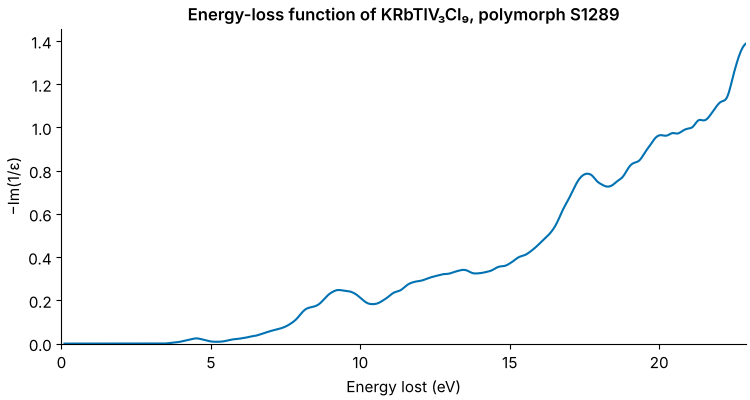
The loss function of the mean permittivity, as fast electrons would see it at small angles, moved up by 0.99 eV to HSE06's gap, smoothed by 0.1 eV.

A free-standing film of thickness d passes the share |(1 − r²) e^(iδ) / (1 − r² e^(2iδ))|² of the light, with r = (√ε − 1)/(√ε + 1) and δ = 2π √ε d/λ. The table gives it in %, for the mean permittivity.

| Wavelength (nm) | 50 nm | 200 nm | 1000 nm |
| --- | --- | --- | --- |
| 193 | 32.5 | 3.5 | 0.0 |
| 248 | 77.7 | 50.5 | 10.8 |
| 355 | 66.4 | 84.8 | 100.0 |
| 405 | 67.6 | 94.6 | 68.2 |
| 486 | 71.4 | 69.2 | 81.0 |
| 589 | 76.4 | 80.6 | 75.6 |
| 656 | 79.3 | 93.4 | 75.0 |
| 1064 | 89.9 | 77.8 | 70.9 |
| 1550 | 94.8 | 70.8 | 74.3 |
| 2500 | 97.9 | 79.3 | 71.1 |

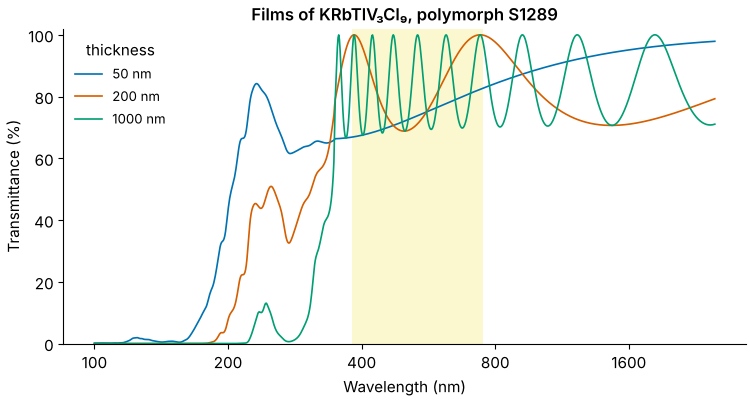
The transmittance of free-standing films of fine grains, with their interference fringes, moved up by 0.99 eV to HSE06's gap. Yellow marks the visible range.

#### Refractive index

Under the gap the principal indices are the roots of the tensor's eigenvalues, and the birefringence is the greatest less the least. The lattice's part, which lowers the index in the infrared, is left out.

| Wavelength (nm) | Least | Middle | Greatest | Mean | Birefringence |
| --- | --- | --- | --- | --- | --- |
| 405 | 1.899 | 1.903 | 1.932 | 1.912 | 0.033 |
| 486 | 1.872 | 1.875 | 1.899 | 1.882 | 0.027 |
| 589 | 1.854 | 1.857 | 1.879 | 1.863 | 0.025 |
| 656 | 1.847 | 1.850 | 1.871 | 1.856 | 0.024 |
| 1064 | 1.831 | 1.833 | 1.852 | 1.839 | 0.021 |
| 1550 | 1.826 | 1.828 | 1.846 | 1.833 | 0.021 |
| 2500 | 1.823 | 1.825 | 1.843 | 1.831 | 0.021 |
| 5000 | 1.822 | 1.824 | 1.842 | 1.829 | 0.020 |

The Abbe number is (n₅₈₉ − 1)/(n₄₈₆ − n₆₅₆) = 0.8634/0.02578 = 33. Infrared phonons and excitons, which are missing, would both lower it.

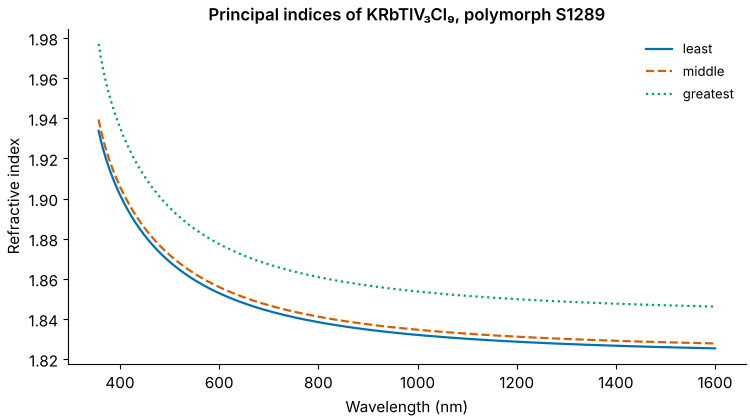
The three principal refractive indices where the crystal doesn't absorb by direct transitions, moved up by 0.99 eV to HSE06's gap. The lattice's part is left out.

Up to 2.68 eV the mean permittivity fits Sellmeier's form n² = 2.1064 + 1.2381 λ²/(λ² − 0.03250), with λ in µm, and misses by 9.4e-05 as a root mean square. From it come the group index, n − λ dn/dλ, and the dispersion of the group velocity, λ³/(2πc²) d²n/dλ². The lattice's part, which turns the dispersion negative in the infrared, is left out.

| Wavelength (nm) | Index | Group index | Dispersion (fs²/mm) |
| --- | --- | --- | --- |
| 486 | 1.882 | 2.004 | 374 |
| 589 | 1.863 | 1.939 | 267 |
| 656 | 1.856 | 1.915 | 226 |
| 1064 | 1.839 | 1.859 | 120 |
| 1550 | 1.833 | 1.843 | 79 |
| 2500 | 1.831 | 1.834 | 48 |

#### As a solar absorber

A film of thickness d with a mirror behind it absorbs the share 1 − exp(−2αd) of each energy in the standard spectrum AM1.5G (ASTM G173, 1000 W/m²), which gives its short-circuit current J. Its dark current is taken as the emission of a perfect absorber with its gap of 3.5744 eV, without spin–orbit coupling, at 300 K: J₀ = 2πq (kT)³ (x² + 2x + 2) exp(−x)/(h³c²) = 4.76e-54 mA/cm², with q the electron's charge and x the gap over kT. So a weak edge lowers the current, and isn't allowed to raise the open-circuit voltage, V = kT ln(J/J₀ + 1)/q. The efficiency is the greatest power on the diode's curve, J × V × the fill factor, over the sunlight's. All the sunlight above the gap would give 0.3 mA/cm² and 1.0%, which is Shockley and Queisser's limit. Defects, reflection and transport are left out.

| Thickness (nm) | J (mA/cm²) | Share of the light above the gap (%) | V (V) | Fill factor | Efficiency (%) |
| --- | --- | --- | --- | --- | --- |
| 50 | 0.02 | 6 | 3.075 | 0.952 | 0.1 |
| 100 | 0.04 | 12 | 3.091 | 0.952 | 0.1 |
| 200 | 0.08 | 23 | 3.107 | 0.952 | 0.2 |
| 500 | 0.15 | 47 | 3.126 | 0.952 | 0.5 |
| 1000 | 0.23 | 70 | 3.136 | 0.953 | 0.7 |
| 2000 | 0.29 | 89 | 3.142 | 0.953 | 0.9 |
| 5000 | 0.32 | 99 | 3.145 | 0.953 | 1.0 |

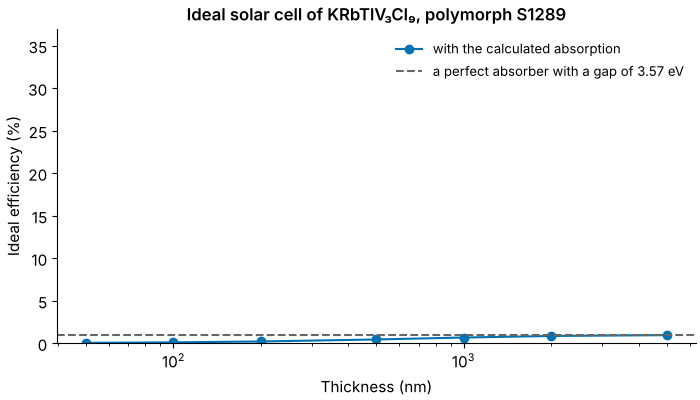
An ideal solar cell's efficiency against the film's thickness, with two passes of the light and a perfect absorber's dark current.

#### Error bars

Each value was found again from the coarser mesh's spectrum, and with the gap raised by its own error bar. Its error bar is the root of the sum of the two changes' squares. That covers the sampling of the Brillouin zone alone, and not along a₃, where both meshes have the same count. The last column has each value with r²SCAN+rVV10+U's own gap, and so shows how much it hangs on the functional. Neither covers excitons, local fields or the lattice's motion.

|  | Finer mesh | Coarser mesh | Gap raised by its error bar | ± | Shifted by 0.53 eV | With no shift |
| --- | --- | --- | --- | --- | --- | --- |
| Mean electronic permittivity after the shift | 3.344 | 3.370 | 3.341 | 0.026 | 3.458 | 3.605 |
| Least principal permittivity | 3.317 | 3.315 | 3.313 | 0.004 | 3.428 | 3.570 |
| Greatest principal permittivity | 3.391 | 3.447 | 3.388 | 0.056 | 3.510 | 3.664 |
| Mean index at 589 nm | 1.8634 | 1.8709 | 1.8623 | 0.0076 | 1.9017 | 1.9540 |
| Birefringence at 589 nm without local fields | 0.0247 | 0.0414 | 0.0246 | 0.0167 | 0.0283 | 0.0348 |
| Abbe number | 33.5 | 33.1 | 33.7 | 0.4 | 27.4 | – |
| Energy at which absorption first reaches 1 per µm (eV) | 3.928 | 3.757 | 3.942 | 0.171 | 3.489 | 2.990 |
| Absorption 0.5 eV above the least direct gap (1/µm) | 2.06 | 2.10 | 2.07 | 0.05 | 1.81 | 1.54 |
| Absorption 1 eV above the least direct gap (1/µm) | 4.69 | 4.42 | 4.70 | 0.27 | 4.19 | 3.62 |
| Ideal solar efficiency of a 500 nm film (%) | 0.46 | 0.59 | 0.43 | 0.13 | 1.94 | 6.11 |
| Ideal solar efficiency of a 2 µm film (%) | 0.87 | 0.95 | 0.82 | 0.10 | 3.07 | 9.71 |
| Solar limit of a perfect absorber with the same gap (%) | 0.98 | 0.98 | 0.93 | 0.05 | 3.38 | 11.03 |
| Reflectance at 589 nm (%) | 9.09 | 9.20 | 9.08 | 0.11 | 9.66 | 10.43 |

The error bar of HSE06's gaps is the 0.0144 eV between its two meshes, and covers the mesh alone.

#### Limits

The run with spin–orbit coupling gave no result, because it ran out of time.

The shift rests on HSE06. Another hybrid can give another gap, which the error bars don't cover.

Local fields differ between the axes, so they can change the birefringence by far more than its error bar here. A self-consistent response to a field includes them, and this spectrum doesn't.

Gaussians at a few k-points give the absorption just above the edge as separate bumps, and what they spill under the least direct gap is cut from ε₂ but kept in ε₁. So the onset and any thin film's efficiency are rough.

Transitions within an open shell (d–d or f–f), which are weak but can set a crystal's colour, aren't described by independent electrons. Nor are the multiplets and the pull of a hole left in such a shell, so an edge that starts on one is rough.



Further known sources of error: the limited number of empty bands.

## Carrier masses and polarons of KRbTlV3Cl9 (S1289)

The bands are VASP's, in r²SCAN, with a Hubbard U where the polymorph has one.

The values are those of state S1289, which stands for the polymorph.

### The bands

The cell, in Å, is the one relaxed in r²SCAN+rVV10, with 60 atoms. Tensors below are in its Cartesian frame, directions in square brackets are the nearest short multiples of its vectors, within 8°, and k-points are fractions of its reciprocal vectors.

```
    9.4875     0.0000     0.0000
    4.5017    10.3916     0.0000
    1.5484     3.4468    14.5160
```

The density was found in r²SCAN+U without spin–orbit coupling, in VASP, with plane waves to 500 eV on a 3×3×2 mesh. rVV10, which serves the forces, is left out. U − J is 1 eV on V d, as fixed by matching HSE06's moment in this compound. The moments were started parallel, which needn't be the lowest order, and the cell ended with 36.0 μB. That state is kept at every temperature. That parts the two spins' edges by over 1.2 eV for holes and 22 meV for electrons. Once heat disorders the moments both spins would count alike, which can double a band's effective density of states and add up to (k/e) ln 2 to the size of its Seebeck coefficient.

VASP printed these iterations, with the energy, its change and the residuals:

```
       N       E                     dE             d eps       ncg     rms          rms(c)
DAV:   1     0.100507466292E+05    0.10051E+05   -0.21618E+05 15135   0.156E+03
DAV:   2     0.173238530412E+04   -0.83184E+04   -0.79065E+04 20955   0.948E+02
DAV:   3    -0.565461359968E+03   -0.22978E+04   -0.21914E+04 27555   0.566E+02
DAV:   4    -0.950471369271E+03   -0.38501E+03   -0.37545E+03 27600   0.227E+02
DAV:   5    -0.100749258400E+04   -0.57021E+02   -0.55398E+02 27600   0.119E+02
DAV:   6    -0.102048827588E+04   -0.12996E+02   -0.12442E+02 27600   0.465E+01    0.718E+02
DAV:   7    -0.801764182137E+03    0.21872E+03   -0.30094E+02 24150   0.718E+01    0.289E+01
DAV:   8    -0.816081335310E+03   -0.14317E+02   -0.88333E+01 26520   0.318E+01    0.272E+01
DAV:   9    -0.821555060166E+03   -0.54737E+01   -0.30980E+01 27330   0.153E+01    0.108E+02
DAV:  10    -0.822658367366E+03   -0.11033E+01   -0.87073E+00 27390   0.100E+01    0.998E+01
DAV:  11    -0.823611964505E+03   -0.95360E+00   -0.34469E+00 25965   0.898E+00    0.543E+01
DAV:  12    -0.824238357661E+03   -0.62639E+00   -0.22669E+00 26025   0.557E+00    0.110E+01
DAV:  13    -0.824208849884E+03    0.29508E-01   -0.12033E+00 26280   0.449E+00    0.120E+01
DAV:  14    -0.824246081629E+03   -0.37232E-01   -0.24236E-01 26760   0.240E+00    0.173E+01
DAV:  15    -0.824243248566E+03    0.28331E-02   -0.53614E-02 27450   0.928E-01    0.125E+01
DAV:  16    -0.824239939463E+03    0.33091E-02   -0.68332E-02 26700   0.100E+00    0.253E+00
DAV:  17    -0.824241764234E+03   -0.18248E-02   -0.35246E-02 27390   0.679E-01    0.323E+00
DAV:  18    -0.824240233379E+03    0.15309E-02   -0.11817E-02 27135   0.488E-01    0.401E+00
DAV:  19    -0.824237876495E+03    0.23569E-02   -0.56361E-03 24930   0.377E-01    0.611E-01
DAV:  20    -0.824235046674E+03    0.28298E-02   -0.64116E-03 25185   0.407E-01    0.312E+00
DAV:  21    -0.824234073622E+03    0.97305E-03   -0.54268E-03 24990   0.249E-01    0.160E+00
DAV:  22    -0.824233356377E+03    0.71724E-03   -0.13849E-03 14625   0.204E-01    0.781E-01
DAV:  23    -0.824232468139E+03    0.88824E-03   -0.17147E-03 19650   0.192E-01    0.103E+00
DAV:  24    -0.824232355987E+03    0.11215E-03   -0.19019E-03 21495   0.141E-01    0.869E-01
DAV:  25    -0.824232264850E+03    0.91136E-04   -0.17592E-04 12435   0.965E-02    0.274E-01
DAV:  26    -0.824232221418E+03    0.43432E-04   -0.18558E-04 11850   0.813E-02    0.381E-01
DAV:  27    -0.824232225106E+03   -0.36882E-05   -0.35567E-04 13380   0.110E-01    0.408E-01
DAV:  28    -0.824232227351E+03   -0.22452E-05   -0.23812E-04 12630   0.819E-02    0.132E-01
DAV:  29    -0.824232228820E+03   -0.14683E-05   -0.10035E-04 10815   0.919E-02
   1 F= -.82423223E+03 E0= -.82423223E+03  d E =-.404818E-17  mag=    35.9999
```

Transport needs the bands' slopes within a few kT of each edge, which a uniform mesh smooths over where a valley is narrow. So the levels were found on a 6×4×4 mesh. It wasn't refined, though some bands bend sharply, so a light valley may come out too heavy. The mesh has 52 distinct k-points. 36 valence and 47 conduction levels come within 1.2 eV of the edges, and BoltzTraP2 fitted each by a Fourier series that reaches 107 Å in real space. The density, the levels and the fit took 20741 s on 60 CPUs (Intel Xeon).

These are the levels in eV that VASP returned at those k-points, beginning with the nearest to either edge. V1 is the highest valence level and C1 the lowest conduction level.

| k | V3 | V2 | V1 | C1 | C2 | C3 |
| --- | --- | --- | --- | --- | --- | --- |
| (0, 0, 0.5) | 3.5323 | 3.5739 | 3.6126 | 6.2368 | 6.2587 | 6.4404 |
| (0, 0, 0.25) | 3.5329 | 3.5733 | 3.6109 | 6.2385 | 6.2607 | 6.4528 |
| (0, 0, 0) | 3.5313 | 3.5728 | 3.6094 | 6.2402 | 6.2628 | 6.4645 |
| (0.167, 0, 0.25) | 3.5323 | 3.5658 | 3.6052 | 6.2453 | 6.2675 | 6.4890 |
| (0.167, 0, 0.5) | 3.5315 | 3.5734 | 3.6038 | 6.2450 | 6.2650 | 6.4820 |
| (0.167, 0, 0) | 3.5283 | 3.5698 | 3.6013 | 6.2468 | 6.2686 | 6.4826 |
| (0.167, 0, −0.25) | 3.5316 | 3.5783 | 3.5986 | 6.2465 | 6.2661 | 6.4757 |
| (0.167, 0.25, 0.5) | 3.5304 | 3.5592 | 3.5961 | 6.2895 | 6.3206 | 6.4237 |
| (0.167, 0.25, 0.25) | 3.5342 | 3.5543 | 3.5945 | 6.2879 | 6.3212 | 6.4117 |
| (0.167, 0.25, −0.25) | 3.5299 | 3.5618 | 3.5930 | 6.2929 | 6.3221 | 6.4315 |
| (0.167, 0.25, 0) | 3.5327 | 3.5569 | 3.5915 | 6.2913 | 6.3227 | 6.4183 |
| (0.333, 0.25, 0.5) | 3.5314 | 3.5577 | 3.5903 | 6.2639 | 6.2928 | 6.4328 |
| (0.333, 0.25, 0.25) | 3.5391 | 3.5479 | 3.5882 | 6.2625 | 6.2928 | 6.4227 |
| (0.333, 0, 0.25) | 3.5375 | 3.5588 | 3.5878 | 6.2665 | 6.2791 | 6.5348 |
| (0.333, 0.25, −0.25) | 3.5317 | 3.5647 | 3.5864 | 6.2653 | 6.2944 | 6.4327 |
| (0, 0.25, 0) | 3.5270 | 3.5524 | 3.5856 | 6.3551 | 6.3832 | 6.4605 |
| (0, 0.25, −0.25) | 3.5260 | 3.5546 | 3.5856 | 6.3532 | 6.3813 | 6.4659 |
| (0.333, 0, 0) | 3.5404 | 3.5599 | 3.5854 | 6.2664 | 6.2794 | 6.5289 |
| (0.333, 0, 0.5) | 3.5344 | 3.5686 | 3.5850 | 6.2667 | 6.2775 | 6.5445 |
| (0, 0.25, 0.25) | 3.5286 | 3.5581 | 3.5849 | 6.3508 | 6.3810 | 6.4559 |
| (0, 0.25, 0.5) | 3.5267 | 3.5606 | 3.5848 | 6.3488 | 6.3792 | 6.4577 |
| (0.333, 0.25, 0) | 3.5360 | 3.5592 | 3.5840 | 6.2640 | 6.2944 | 6.4223 |
| (0.333, 0, −0.25) | 3.5353 | 3.5725 | 3.5805 | 6.2665 | 6.2777 | 6.5392 |
| (0.5, 0, 0) | 3.5414 | 3.5557 | 3.5774 | 6.2794 | 6.2841 | 6.5585 |
| (0.5, 0, 0.25) | 3.5416 | 3.5570 | 3.5766 | 6.2794 | 6.2837 | 6.5761 |
| (0.5, 0, 0.5) | 3.5419 | 3.5582 | 3.5759 | 6.2794 | 6.2834 | 6.5851 |
| (0.5, 0.5, 0) | 3.5313 | 3.5505 | 3.5749 | 6.3126 | 6.3551 | 6.4319 |
| (0.5, 0.5, 0.25) | 3.5319 | 3.5477 | 3.5748 | 6.3093 | 6.3516 | 6.4377 |
| (0.167, −0.25, 0) | 3.5288 | 3.5447 | 3.5746 | 6.3927 | 6.4135 | 6.5119 |
| (0.5, 0.5, 0.5) | 3.5287 | 3.5464 | 3.5745 | 6.3060 | 6.3482 | 6.4433 |
| (0.167, −0.25, 0.25) | 3.5278 | 3.5484 | 3.5734 | 6.3880 | 6.4107 | 6.5056 |
| (0.5, 0.25, 0.25) | 3.5332 | 3.5474 | 3.5722 | 6.2974 | 6.3197 | 6.4855 |
| (0.5, 0.25, 0.5) | 3.5378 | 3.5513 | 3.5722 | 6.2966 | 6.3197 | 6.4774 |
| (0.5, 0.25, 0) | 3.5392 | 3.5502 | 3.5714 | 6.2984 | 6.3215 | 6.4761 |
| (0.5, 0.25, −0.25) | 3.5393 | 3.5547 | 3.5714 | 6.2975 | 6.3215 | 6.4792 |
| (0.167, −0.25, −0.25) | 3.5217 | 3.5552 | 3.5710 | 6.3911 | 6.4115 | 6.5273 |
| (0.333, 0.5, −0.25) | 3.5302 | 3.5390 | 3.5706 | 6.3517 | 6.3945 | 6.4589 |
| (0.333, 0.5, 0.5) | 3.5263 | 3.5431 | 3.5690 | 6.3455 | 6.3908 | 6.4539 |
| (0.333, 0.5, 0) | 3.5288 | 3.5443 | 3.5687 | 6.3506 | 6.3965 | 6.4482 |
| (0.333, −0.25, 0) | 3.5333 | 3.5409 | 3.5678 | 6.3634 | 6.3799 | 6.5240 |
| (0.167, −0.25, 0.5) | 3.5218 | 3.5604 | 3.5675 | 6.3867 | 6.4087 | 6.5181 |
| (0.333, −0.25, −0.25) | 3.5305 | 3.5443 | 3.5673 | 6.3623 | 6.3782 | 6.5391 |
| (0.333, 0.5, 0.25) | 3.5288 | 3.5460 | 3.5672 | 6.3441 | 6.3927 | 6.4439 |
| (0.333, −0.25, 0.25) | 3.5335 | 3.5476 | 3.5650 | 6.3613 | 6.3785 | 6.5197 |
| (0.333, −0.25, 0.5) | 3.5321 | 3.5499 | 3.5641 | 6.3603 | 6.3768 | 6.5330 |
| (0.167, 0.5, −0.25) | 3.5237 | 3.5306 | 3.5601 | 6.4402 | 6.4911 | 6.4924 |
| (0.167, 0.5, 0.5) | 3.5198 | 3.5372 | 3.5587 | 6.4305 | 6.4817 | 6.4878 |
| (0.167, 0.5, 0) | 3.5225 | 3.5322 | 3.5579 | 6.4291 | 6.4861 | 6.4907 |
| (0.167, 0.5, 0.25) | 3.5223 | 3.5370 | 3.5568 | 6.4189 | 6.4767 | 6.4873 |
| (0, 0.5, 0.25) | 3.5183 | 3.5310 | 3.5543 | 6.4596 | 6.5222 | 6.5306 |
| (0, 0.5, 0.5) | 3.5189 | 3.5342 | 3.5542 | 6.4653 | 6.5113 | 6.5316 |
| (0, 0.5, 0) | 3.5168 | 3.5281 | 3.5541 | 6.4532 | 6.5282 | 6.5384 |

BoltzTraP2 returned 3.6126 eV for the valence band's top and 6.2339 eV for the conduction band's bottom. Their difference is a gap of 2.621 eV, against 2.236 eV in the run that relaxed the cell, which had rVV10 and other settings, and no Hubbard term. The gap is left as it is, with no hybrid's correction.

A series can swing between its points, so 20 further k-points beside the edges were calculated and kept out of the fit:

| k | V1 calculated | V1 fitted | C1 calculated | C1 fitted |
| --- | --- | --- | --- | --- |
| (0.012, −0.007, 0.011) | 3.6093 | 3.6093 | 6.2405 | 6.2405 |
| (0.009, 0.039, −0.028) | 3.6089 | 3.6089 | 6.2429 | 6.2431 |
| (−0.032, 0.024, 0.071) | 3.6083 | 3.6084 | 6.2428 | 6.2432 |
| (−0.059, 0.102, −0.057) | 3.6027 | 3.6029 | 6.2720 | 6.2760 |
| (0.012, −0.007, 0.261) | 3.6112 | 3.6112 | 6.2386 | 6.2387 |
| (0.009, 0.039, 0.222) | 3.6099 | 3.6100 | 6.2410 | 6.2412 |
| (−0.032, 0.024, 0.321) | 3.6099 | 3.6098 | 6.2405 | 6.2407 |
| (−0.059, 0.102, 0.193) | 3.6008 | 3.6010 | 6.2704 | 6.2736 |
| (0.012, −0.007, −0.489) | 3.6124 | 3.6125 | 6.2371 | 6.2371 |
| (0.009, 0.039, 0.472) | 3.6119 | 3.6119 | 6.2393 | 6.2394 |
| (−0.032, 0.024, −0.429) | 3.6117 | 3.6117 | 6.2398 | 6.2400 |
| (−0.059, 0.102, 0.443) | 3.6027 | 3.6024 | 6.2680 | 6.2704 |
| (0.178, −0.007, 0.261) | 3.6039 | 3.6038 | 6.2484 | 6.2489 |
| (0.175, 0.039, 0.222) | 3.6058 | 3.6058 | 6.2385 | 6.2371 |
| (0.135, 0.024, 0.321) | 3.6089 | 3.6091 | 6.2380 | 6.2372 |
| (0.108, 0.102, 0.193) | 3.6078 | 3.6080 | 6.2426 | 6.2418 |
| (0.178, −0.007, −0.489) | 3.6018 | 3.6017 | 6.2483 | 6.2486 |
| (0.175, 0.039, 0.472) | 3.6058 | 3.6060 | 6.2383 | 6.2371 |
| (0.135, 0.024, −0.429) | 3.6069 | 3.6068 | 6.2385 | 6.2376 |
| (0.108, 0.102, 0.443) | 3.6096 | 3.6099 | 6.2417 | 6.2407 |

Over all the bands, weighted by how near each level is to its edge, the root mean square miss is 1.2 meV. The series overshoots the calculated edges by 3 meV at most.

### Valleys and band edges

A valley is a minimum of a band's distance from the gap. Minima with a barrier of under 15 meV between them count as one valley, which is placed at a point of symmetry if it holds one, and its depth is that of its lowest point. These lie within 0.3 eV of their edge. Copies are those that symmetry makes, less any that are joined in that way, and more copies or bands hold more carriers at the same energy. Each band here holds one electron to a cell, since the two spins are counted apart.

| Carriers | k | Depth (eV) | Copies | Bands |
| --- | --- | --- | --- | --- |
| holes | (0, 0, 0.5) | 0.000 | 1 | 1 |
| holes | (0, 0, 0.5) | 0.034 | 1 | 1 |
| holes | (0.5, 0, 0.5) | 0.070 | 1 | 1 |
| holes | (0.5, 0, 0) | 0.084 | 1 | 1 |
| holes | (0, 0, 0.5) | 0.093 | 1 | 1 |
| holes | (0.5, 0, 0) | 0.100 | 1 | 2 |
| holes | (0.5, 0, 0.5) | 0.116 | 1 | 1 |
| holes | (0, 0.5, 0.5) | 0.138 | 1 | 1 |
| holes | (0, 0.5, 0) | 0.143 | 1 | 2 |
| holes | (0, 0.5, 0) | 0.164 | 1 | 1 |
| electrons | (0, 0, 0.5) | 0.000 | 1 | 1 |
| electrons | (0, 0, 0.5) | 0.024 | 1 | 1 |
| electrons | (−0.25, −0.306, −0.194) | 0.173 | 2 | 1 |
| electrons | (0.271, 0.306, 0.333) | 0.204 | 2 | 1 |
| electrons | (0.5, 0.5, 0) | 0.298 | 1 | 1 |

The highest valence band is 0.06 eV wide among the calculated points, and the lowest conduction band 0.23 eV.

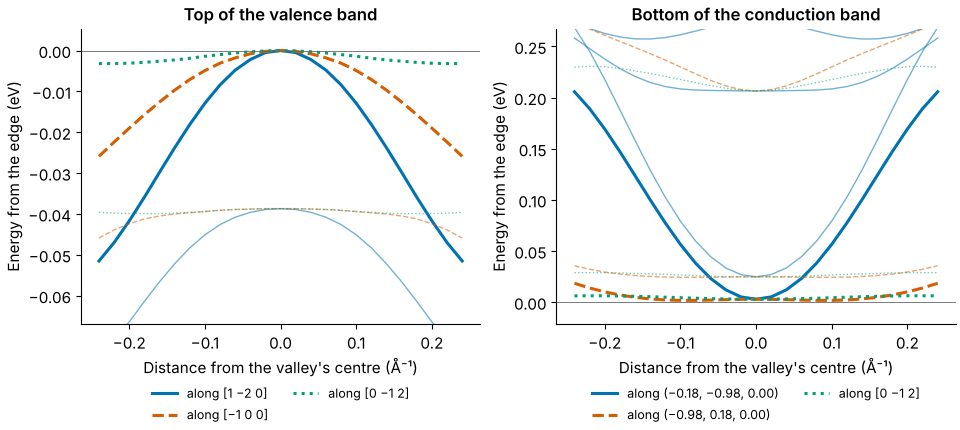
The interpolated bands of KRbTlV3Cl9 (S1289) near each edge, in r²SCAN+U, along the three principal axes of that side's conductivity. Thick lines are the band at the edge, and thin ones any of the next three that come into view. The two panels have their own scales.

The band at the holes' edge, in eV from that edge, through k = (0, 0, 0.5):

| Distance (Å⁻¹) | Along [1 −2 0] | Along [−1 0 0] | Along [0 −1 2] |
| --- | --- | --- | --- |
| −0.24 | −0.0515 | −0.0259 | −0.0032 |
| −0.22 | −0.0470 | −0.0224 | −0.0032 |
| −0.20 | −0.0417 | −0.0190 | −0.0031 |
| −0.18 | −0.0359 | −0.0157 | −0.0029 |
| −0.16 | −0.0298 | −0.0126 | −0.0026 |
| −0.14 | −0.0238 | −0.0097 | −0.0023 |
| −0.12 | −0.0181 | −0.0071 | −0.0019 |
| −0.10 | −0.0129 | −0.0049 | −0.0014 |
| −0.08 | −0.0084 | −0.0031 | −0.0010 |
| −0.06 | −0.0048 | −0.0018 | −0.0006 |
| −0.04 | −0.0022 | −0.0008 | −0.0003 |
| −0.02 | −0.0005 | −0.0002 | −0.0001 |
| 0.00 | 0.0000 | 0.0000 | 0.0000 |
| 0.02 | −0.0005 | −0.0002 | −0.0001 |
| 0.04 | −0.0022 | −0.0008 | −0.0003 |
| 0.06 | −0.0048 | −0.0018 | −0.0006 |
| 0.08 | −0.0084 | −0.0031 | −0.0010 |
| 0.10 | −0.0129 | −0.0049 | −0.0014 |
| 0.12 | −0.0181 | −0.0071 | −0.0019 |
| 0.14 | −0.0238 | −0.0097 | −0.0023 |
| 0.16 | −0.0298 | −0.0126 | −0.0026 |
| 0.18 | −0.0359 | −0.0157 | −0.0029 |
| 0.20 | −0.0417 | −0.0190 | −0.0031 |
| 0.22 | −0.0470 | −0.0224 | −0.0032 |
| 0.24 | −0.0515 | −0.0259 | −0.0032 |

Its rise is its mean move away from the gap at ±0.04 Å⁻¹, and a parabola has m/mₑ = 3.81 eV Å² × k² over that rise. These masses are the fitted series' at this one point, and the next section's average over all the warm carriers. A rise that is smaller than the fit's miss of 1.2 meV gives only a rough one.

| Along | Rise (meV) | Mass (mₑ) |
| --- | --- | --- |
| [1 −2 0] | 2.20 | 2.8 |
| [−1 0 0] | 0.80 | 7.6 |
| [0 −1 2] | 0.30 | 20 |

The band at the electrons' edge, in eV from that edge, through k = (0, 0, 0.5):

| Distance (Å⁻¹) | Along (−0.18, −0.98, 0.00) | Along (−0.98, 0.18, 0.00) | Along [0 −1 2] |
| --- | --- | --- | --- |
| −0.24 | 0.2057 | 0.0185 | 0.0062 |
| −0.22 | 0.1892 | 0.0139 | 0.0063 |
| −0.20 | 0.1693 | 0.0101 | 0.0063 |
| −0.18 | 0.1472 | 0.0071 | 0.0061 |
| −0.16 | 0.1238 | 0.0048 | 0.0058 |
| −0.14 | 0.1002 | 0.0032 | 0.0054 |
| −0.12 | 0.0775 | 0.0022 | 0.0049 |
| −0.10 | 0.0566 | 0.0018 | 0.0044 |
| −0.08 | 0.0382 | 0.0018 | 0.0039 |
| −0.06 | 0.0232 | 0.0021 | 0.0035 |
| −0.04 | 0.0121 | 0.0025 | 0.0032 |
| −0.02 | 0.0052 | 0.0028 | 0.0030 |
| 0.00 | 0.0029 | 0.0029 | 0.0029 |
| 0.02 | 0.0052 | 0.0028 | 0.0030 |
| 0.04 | 0.0121 | 0.0025 | 0.0032 |
| 0.06 | 0.0232 | 0.0021 | 0.0035 |
| 0.08 | 0.0382 | 0.0018 | 0.0039 |
| 0.10 | 0.0566 | 0.0018 | 0.0044 |
| 0.12 | 0.0775 | 0.0022 | 0.0049 |
| 0.14 | 0.1002 | 0.0032 | 0.0054 |
| 0.16 | 0.1238 | 0.0048 | 0.0058 |
| 0.18 | 0.1472 | 0.0071 | 0.0061 |
| 0.20 | 0.1693 | 0.0101 | 0.0063 |
| 0.22 | 0.1892 | 0.0139 | 0.0063 |
| 0.24 | 0.2057 | 0.0185 | 0.0062 |

Its rises and masses are found in the same way. A rise that is smaller than the fit's miss gives only a rough mass.

| Along | Rise (meV) | Mass (mₑ) |
| --- | --- | --- |
| (−0.18, −0.98, 0.00) | 9.20 | 0.66 |
| (−0.98, 0.18, 0.00) | −0.40 | bends towards the gap |
| [0 −1 2] | 0.30 | 20 |

### Effective masses

The mass that counts for conduction averages over every valley and band that the carriers occupy. With one time τ between collisions, σ = ne²τ/m, so the calculated σ/τ and n give the tensor 1/m without any knowledge of τ.

For holes at 300 K, BoltzTraP2 returned these densities and conductivities, with σ/τ in 10¹⁶ S/(m s):

| Fermi level into the band (eV) | Holes per cm³ | xx | xy | xz | yy | yz | zz |
| --- | --- | --- | --- | --- | --- | --- | --- |
| −0.270 | 1.14×10¹⁶ | 0.0008 | 0.0002 | 0.0000 | 0.0026 | 0.0000 | 0.0002 |
| −0.250 | 2.48×10¹⁶ | 0.0018 | 0.0004 | 0.0000 | 0.0056 | −0.0001 | 0.0004 |
| −0.230 | 5.37×10¹⁶ | 0.0039 | 0.0009 | 0.0001 | 0.0121 | −0.0002 | 0.0009 |
| −0.210 | 1.16×10¹⁷ | 0.0085 | 0.0019 | 0.0001 | 0.0262 | −0.0004 | 0.0020 |
| −0.190 | 2.52×10¹⁷ | 0.0185 | 0.0040 | 0.0003 | 0.0568 | −0.0008 | 0.0044 |
| −0.170 | 5.47×10¹⁷ | 0.0400 | 0.0088 | 0.0007 | 0.1231 | −0.0018 | 0.0095 |
| −0.150 | 1.18×10¹⁸ | 0.0866 | 0.0190 | 0.0015 | 0.2666 | −0.0040 | 0.0206 |
| −0.130 | 2.57×10¹⁸ | 0.1873 | 0.0411 | 0.0032 | 0.5765 | −0.0086 | 0.0447 |
| −0.110 | 5.55×10¹⁸ | 0.4037 | 0.0890 | 0.0068 | 1.2434 | −0.0186 | 0.0965 |
| −0.090 | 1.20×10¹⁹ | 0.8647 | 0.1922 | 0.0146 | 2.6660 | −0.0398 | 0.2076 |
| −0.070 | 2.57×10¹⁹ | 1.8271 | 0.4129 | 0.0307 | 5.6462 | −0.0846 | 0.4428 |
| −0.050 | 5.45×10¹⁹ | 3.7557 | 0.8782 | 0.0631 | 11.6598 | −0.1756 | 0.9281 |

Between those rows, the 1.0×10¹⁷ holes per cm³ of a net doping of 10¹⁷ have this σ/τ, in the same unit:

```
    0.007320     0.001601     0.000124
    0.001601     0.022522    -0.000336
    0.000124    -0.000336     0.001743
```

Dividing by ne²/mₑ = 0.2818, also in that unit, gives 1/m in 1/mₑ:

```
    0.02598     0.00568     0.00044
    0.00568     0.07993    -0.00119
    0.00044    -0.00119     0.00619
```

Its principal masses are 12 along [−1 2 0], over 30 along [1 0 0] and over 30 along [0 −1 2]. The conductivity mass of grains side by side is their harmonic mean, 26.8 mₑ. The Fermi level lies 0.214 eV from the edge, inside the gap, where one parabolic band of free electrons would hold 6.39×10¹⁵ per cm³. The density-of-states mass is therefore (1.00×10¹⁷/6.39×10¹⁵)^(2/3) = 6.25 mₑ.

With four different tenths of the k-points left out of the fit, though never the two at the edges, the conductivity mass is 26.85, 27.24, 27.32 and 26.85. Its largest change, 0.55 mₑ, is taken as the error from the sampling.

For electrons at 300 K, BoltzTraP2 returned these densities and conductivities, with σ/τ in 10¹⁶ S/(m s):

| Fermi level into the band (eV) | Electrons per cm³ | xx | xy | xz | yy | yz | zz |
| --- | --- | --- | --- | --- | --- | --- | --- |
| −0.241 | 1.47×10¹⁶ | 0.0076 | 0.0060 | 0.0000 | 0.0403 | 0.0000 | 0.0001 |
| −0.221 | 3.19×10¹⁶ | 0.0165 | 0.0130 | 0.0000 | 0.0873 | 0.0000 | 0.0001 |
| −0.201 | 6.91×10¹⁶ | 0.0357 | 0.0283 | 0.0001 | 0.1893 | 0.0001 | 0.0003 |
| −0.181 | 1.50×10¹⁷ | 0.0774 | 0.0613 | 0.0001 | 0.4103 | 0.0002 | 0.0006 |
| −0.161 | 3.24×10¹⁷ | 0.1676 | 0.1328 | 0.0003 | 0.8888 | 0.0004 | 0.0012 |
| −0.141 | 7.03×10¹⁷ | 0.3631 | 0.2876 | 0.0006 | 1.9244 | 0.0009 | 0.0026 |
| −0.121 | 1.52×10¹⁸ | 0.7855 | 0.6222 | 0.0013 | 4.1609 | 0.0019 | 0.0057 |
| −0.101 | 3.28×10¹⁸ | 1.6957 | 1.3434 | 0.0028 | 8.9701 | 0.0040 | 0.0123 |
| −0.081 | 7.04×10¹⁸ | 3.6434 | 2.8874 | 0.0058 | 19.2176 | 0.0085 | 0.0261 |
| −0.061 | 1.50×10¹⁹ | 7.7520 | 6.1473 | 0.0117 | 40.6413 | 0.0177 | 0.0549 |
| −0.041 | 3.11×10¹⁹ | 16.1731 | 12.8386 | 0.0220 | 83.7536 | 0.0351 | 0.1115 |
| −0.021 | 6.23×10¹⁹ | 32.5306 | 25.8538 | 0.0360 | 164.5780 | 0.0642 | 0.2141 |

Between those rows, the 1.0×10¹⁷ electrons per cm³ of a net doping of 10¹⁷ have this σ/τ, in the same unit:

```
    0.0517     0.0409     0.0001
    0.0409     0.2740     0.0001
    0.0001     0.0001     0.0004
```

Dividing by ne²/mₑ = 0.2818, also in that unit, gives 1/m in 1/mₑ:

```
    0.183     0.145     0.000
    0.145     0.972     0.000
    0.000     0.000     0.001
```

Its principal masses are 1.0 along (0.18, 0.98, 0.00), 6.4 along (0.98, −0.18, 0.00) and over 30 along [0 −1 2]. The conductivity mass of grains side by side is their harmonic mean, 2.59 mₑ. The Fermi level lies 0.192 eV from the edge, inside the gap, where one parabolic band of free electrons would hold 1.51×10¹⁶ per cm³. The density-of-states mass is therefore (1.00×10¹⁷/1.51×10¹⁶)^(2/3) = 3.53 mₑ.

With four different tenths of the k-points left out of the fit, though never the two at the edges, the conductivity mass is 2.598, 2.614, 2.590 and 2.600. Its largest change, 0.021 mₑ, is taken as the error from the sampling. BoltzTraP2's four fits and sums, for both carriers, took 31 s on 4 CPUs (AMD EPYC).

Hotter carriers reach further from the edge, where a band is no longer a parabola and other valleys begin:

| Carriers | T (K) | Lightest | Middle | Heaviest | Conductivity mass | Density-of-states mass |
| --- | --- | --- | --- | --- | --- | --- |
| holes | 300 | 12.4 | over 30 | over 30 | 26.8 | 6.25 |
| holes | 600 | 29.6 | over 30 | over 30 | over 30 | 7.06 |
| holes | 900 | over 30 | over 30 | over 30 | over 30 | 7.14 |
| electrons | 300 | 1.00 | 6.35 | over 30 | 2.59 | 3.53 |
| electrons | 600 | 1.39 | 6.95 | over 30 | 3.47 | 2.98 |
| electrons | 900 | 1.91 | 8.33 | over 30 | 4.64 | 2.73 |

### Polarons

A carrier in a polar crystal polarises the ions round it, and drags that cloud along. The coupling comes from the gap between the electronic permittivity ε∞ and the static one ε₀, which were calculated with the infrared response:

```
    3.220     0.033    -0.002
    0.033     3.285    -0.001
   -0.002    -0.001     3.156
```

```
    6.946    -0.192     0.000
   -0.192     6.690    -0.003
    0.000    -0.003     6.116
```

For long waves along x, y and z the longitudinal modes are the zeros of ε(ω), and each contributes a part of 1/ε∞ − 1/ε₀, here divided by three for the mean over the directions. The strongest are:

| Wave along | Energy (meV) | Frequency (THz) | Part of 1/ε∞ − 1/ε₀ |
| --- | --- | --- | --- |
| y | 36.0 | 8.71 | 0.0241 |
| z | 38.8 | 9.37 | 0.0200 |
| x | 35.7 | 8.64 | 0.0178 |
| y | 35.8 | 8.65 | 0.0047 |
| z | 18.5 | 4.48 | 0.0046 |
| x | 22.0 | 5.33 | 0.0045 |
| z | 18.2 | 4.40 | 0.0041 |
| y | 18.2 | 4.41 | 0.0038 |
| y | 8.6 | 2.08 | 0.0030 |
| x | 5.7 | 1.38 | 0.0030 |
| x | 35.8 | 8.66 | 0.0029 |
| x | 8.3 | 2.01 | 0.0023 |
| x | 17.9 | 4.34 | 0.0020 |
| z | 6.7 | 1.62 | 0.0020 |
| x | 38.5 | 9.30 | 0.0019 |
| z | 11.8 | 2.86 | 0.0015 |
| x | 9.5 | 2.31 | 0.0013 |
| x | 18.0 | 4.34 | 0.0012 |
| y | 9.5 | 2.30 | 0.0010 |
| z | 38.3 | 9.26 | 0.0010 |
| y | 4.6 | 1.12 | 0.0009 |
| z | 6.3 | 1.53 | 0.0009 |
| x | 15.8 | 3.81 | 0.0008 |
| z | 6.0 | 1.46 | 0.0008 |
| x | 6.0 | 1.45 | 0.0008 |
| y | 15.8 | 3.82 | 0.0008 |
| z | 12.1 | 2.92 | 0.0008 |
| y | 8.0 | 1.93 | 0.0008 |
| z | 12.6 | 3.04 | 0.0008 |
| x | 4.2 | 1.01 | 0.0007 |

All of them add up to 0.1583. They are replaced by the one phonon that a slow carrier would absorb as often, which is 19.2 meV at 300 K.

For holes, with their conductivity mass at 300 K, Fröhlich's coupling is α = (1/ε∞ − 1/ε₀) √(m Ry/ħω) = 0.1583 × √(26.8 × 13.606/0.0192) = 21.81. Feynman's model ties the carrier by a spring to a second particle that stands for the cloud, and chooses its two frequencies v and w, in units of ω, to make the energy least. At 0 K they are 65.55 and 1.03, which binds the polaron by 1020 meV. At 300 K the free energy is least for 70.97 and 2.10. The length √(ħ/mω) is 3.9 Å, so the radius is 3.9 × √(3v/(2(v² − w²))) = 0.56 Å. That is under 5 Å, no more than a few bonds, so the continuum fails: its binding isn't to be believed, and its mass and mobility aren't given. Such a carrier is likely to trap itself on one site and move by hopping.

For electrons, with their conductivity mass at 300 K, Fröhlich's coupling is α = (1/ε∞ − 1/ε₀) √(m Ry/ħω) = 0.1583 × √(2.59 × 13.606/0.0192) = 6.79. Feynman's model ties the carrier by a spring to a second particle that stands for the cloud, and chooses its two frequencies v and w, in units of ω, to make the energy least. At 0 K they are 5.52 and 1.66, which binds the polaron by 150 meV. At 300 K the free energy is least for 14.23 and 6.25. The length √(ħ/mω) is 12.4 Å, so the radius is 12.4 × √(3v/(2(v² − w²))) = 4.5 Å. That is under 5 Å, no more than a few bonds, so the continuum fails: its binding isn't to be believed, and its mass and mobility aren't given. Such a carrier is likely to trap itself on one site and move by hopping.

| Carriers | T (K) | Phonon (meV) | α | v | w | Radius (Å) |
| --- | --- | --- | --- | --- | --- | --- |
| holes | 300 | 19.2 | 21.81 | 70.97 | 2.10 | 0.56 |
| holes | 600 | 19.2 | 21.78 | 75.71 | 5.50 | 0.54 |
| holes | 900 | 19.2 | 21.82 | 82.04 | 10.42 | 0.53 |
| electrons | 300 | 19.2 | 6.79 | 14.23 | 6.25 | 4.5 |
| electrons | 600 | 19.2 | 6.78 | 23.74 | 13.95 | 3.8 |
| electrons | 900 | 19.2 | 6.79 | 33.39 | 22.04 | 3.5 |

The model takes one round, parabolic band, with its mass at 300 K in every row, and one phonon, and leaves out the short-range pull of the lattice, which can trap a carrier even where the radius is large.

### The undoped crystal, and its dopants

A band holds carriers as N = 2(m kT/2πħ²)^(3/2) levels at its edge would, with m the density-of-states mass above. Heat then excites nᵢ = √(N_c N_v) exp(−E_g/2kT) of each kind. The gap is 2.621 eV, as these bands have it, and is kept at its value for atoms at rest.

| T (K) | N_c (per cm³) | N_v (per cm³) | E_g/2kT | nᵢ (per cm³) | Fermi level above the valence top (eV) |
| --- | --- | --- | --- | --- | --- |
| 300 | 1.66×10²⁰ | 3.93×10²⁰ | 50.70 | 0.0245 | 1.322 |
| 600 | 3.65×10²⁰ | 1.33×10²¹ | 25.35 | 6.83×10⁹ | 1.344 |
| 900 | 5.87×10²⁰ | 2.49×10²¹ | 16.90 | 5.53×10¹³ | 1.367 |

A singly charged acceptor that kept the band's shape would hold one of its holes as a hydrogen atom does. With the mean static permittivity of 6.584, it is bound by 13.606 eV × 26.8/6.584² = 8400 meV, at a radius of 0.529 Å × 6.584/26.8 = 0.13 Å. That is under 5 Å, too small for this picture, so the real level depends on the dopant and is likely to be deep.

A singly charged donor that kept the band's shape would hold one of its electrons as a hydrogen atom does. With the mean static permittivity of 6.584, it is bound by 13.606 eV × 2.59/6.584² = 814 meV, at a radius of 0.529 Å × 6.584/2.59 = 1.3 Å. That is under 5 Å, too small for this picture, so the real level depends on the dopant and is likely to be deep.

Doping fills the band, which moves the absorption edge up once the Fermi level is inside it, and the free carriers reflect light below their plasma energy ħ√((σ/τ)/(ε_vac ε∞)), where ε_vac is the vacuum's permittivity. Carriers with a mass over 3 are left out. With a mean ε∞ of 3.22, at 300 K:

| Carriers | Per cm³ | Fermi level into the band (eV) | Mean σ/τ (10¹⁶ S/(m s)) | Plasma energy (eV) |
| --- | --- | --- | --- | --- |
| electrons | 10¹⁸ | −0.132 | 1.09 | 0.0128 |
| electrons | 10¹⁹ | −0.072 | 10.8 | 0.0405 |
| electrons | 10²⁰ | −0.006 | 104 | 0.126 |
| electrons | 10²¹ | +0.142 | 526 | 0.283 |

### Limits

A mass's error bar is its largest change when a tenth of the k-points is left out of the fit. That covers the sampling alone, and not the functional or the model. Along (0.98, −0.18, 0.00) and [0 −1 2] the electrons' mass is over 3, so their motion that way would be by hopping, and band transport's values along it aren't to be believed. Spin–orbit coupling is left out of S1289, though heavy elements make up much of a band edge in the run that relaxed the cell, so that side's mass is uncertain. Any open shell's filling is the one in which the run settled, and wasn't compared with others. No Boltzmann mobility is given. Moments that heat has disordered would scatter the carriers and change their bands, which this calculation leaves out. Whether the crystal can be doped is a question for its defects.

## The gap against temperature of KRbTlV3Cl9 in polymorph S1289

Structure: S1289 (P1), 60 atoms
Spins: parallel (V↑, V↑, V↑, V↑, V↑, V↑, V↑, V↑, V↑, V↑, V↑, V↑), held fully ordered at every temperature; U − J: V 1 eV, from the calculation of the Hubbard U

Atoms move even at 0 K, and that moves the band edges. The shift is found here by freezing the motion. In a supercell every phonon is given its root mean square amplitude at a temperature, with a random sign, and DFT gives the levels of that one arrangement. Each pattern of signs is calculated forward and reversed, which cancels every term that is odd in the displacements, and several patterns show how much is left of the cross terms between modes. The same signs serve at every temperature. Freezing the atoms is sound between levels that lie far more than a phonon's energy apart, and is rough for closer ones.

The levels are from VASP with r²SCAN+rVV10+U at a cutoff of 500 eV. The density is summed at the one wave vector (¼, ¼, ¼) of the supercell, which can split degenerate levels a little, and the wave vectors of the band edges are added with no weight. The weighted point alone sets the Fermi level, so the occupations that VASP prints at the others mean nothing, and the edges are found by counting bands. Only differences from the same supercell at rest are used. A single edge's shift is measured from the cell's mean electrostatic potential, and only the gap's is free of that reference.

### The magnetic state

The crystal's own cell was first run in r²SCAN+rVV10+U with its moment free, at 600 eV and on a 3×3×2 mesh. VASP's last line, and its levels at the edges, were:

```
   1 F= -.80886174E+03 E0= -.80886174E+03  d E =-.595364E-24  mag=    36.0018
 spin component 1
 k-point     6 :       0.0000    0.0000    0.5000
  band No.  band energies     occupation
    287       3.5655      1.00000
    288       3.6071      1.00000
    289       6.1930      0.00000
    290       6.4062      0.00000
```

The moments within the atoms' spheres, in μB, are +2.47 on V, +2.47 on V, +2.47 on V, +2.47 on V, +2.47 on V, +2.47 on V, +2.47 on V, +2.47 on V, +2.47 on V, +2.47 on V, +2.47 on V and +2.47 on V, and the gap is 2.586 eV. Every supercell is held at this cell's net moment, 36 μB for each cell in it, and takes these edges' wave vectors. The supercells' energies can't be compared with this one, as their cutoff and wave vectors differ.

### The supercells and their phonons

A displaced supercell samples only the phonons whose waves fit it, so it should be wide in every direction. Among the multiples of the cell of its size, the roundest was taken. There is no smaller one to check it against.

| Supercell | Atoms | Rows, in the cell's vectors | Lengths (Å) | Volume (Å³) |
| --- | --- | --- | --- | --- |
| Main | 60 | 1 0 0; 0 1 0; 0 0 1 | 9.49, 11.32, 15.00 | 1431 |

The phonons come from PET-MAD, a potential learned from r²SCAN, which is the one meant here unless another is named, by displacements of 0.02 Å at DFT's lattice. Relaxed in it, the atoms moved by up to 0.59 Å, to another structure, so its curvatures were taken at DFT's own positions, where its forces reach 0.94 eV/Å. All of that took 74 s of wall time on 16 virtual x86-64 CPUs (AMD EPYC), loading included. The main supercell has 177 modes besides the translations, of which 10 lie under 0.25 THz or are imaginary and are given no amplitude. Their frequencies in THz are:

```
4.29i 4.24i 4.12i 4.04i 3.61i 3.58i 3.37i 3.37i 1.59i 1.33i 0.93 1.02 1.04 1.06 1.14 1.16
1.21 1.28 1.30 1.32 1.38 1.39 1.45 1.48 1.52 1.54 1.57 1.63 1.67 1.79 1.84 1.91
1.91 2.01 2.03 2.08 2.09 2.12 2.17 2.21 2.27 2.28 2.31 2.35 2.42 2.48 2.50 2.53
2.58 2.60 2.62 2.71 2.72 2.74 2.80 2.87 2.98 3.07 3.08 3.17 3.24 3.32 3.36 3.37
3.53 3.56 3.60 3.67 3.73 3.81 3.82 3.86 3.90 3.91 3.95 4.00 4.03 4.04 4.09 4.13
4.18 4.26 4.27 4.33 4.43 4.46 4.49 4.53 4.61 4.64 4.67 4.75 4.77 4.78 4.80 4.85
4.93 4.98 5.01 5.04 5.05 5.08 5.09 5.12 5.13 5.16 5.17 5.18 5.20 5.23 5.25 5.25
5.27 5.29 5.32 5.33 5.36 5.39 5.41 5.42 5.44 5.50 5.51 5.54 5.60 5.64 5.74 5.85
5.90 5.94 5.95 5.99 6.01 6.05 6.08 6.09 6.10 6.14 6.15 6.16 6.17 6.20 6.22 6.23
6.25 6.28 6.31 6.32 6.48 6.51 6.54 6.61 6.64 6.65 6.71 6.73 6.74 6.79 6.84 6.84
6.87 6.91 6.91 6.97 7.00 7.34 7.39 7.42 7.48 7.51 7.56 7.64 7.68 7.74 7.83 7.87
8.48
```

A mode of angular frequency ω has the mean square amplitude σ² = (ħ/2ω) coth(ħω/2kT), in coordinates weighted by the square root of the mass. Summed over the modes, that gives each element's root mean square displacement along one axis, in pm:

| T (K) | Cl | K | V | Rb | Tl |
| --- | --- | --- | --- | --- | --- |
| 0 | 5.7 | 6.4 | 4.7 | 5.0 | 4.2 |
| 75 | 6.6 | 7.7 | 6.1 | 6.5 | 7.0 |
| 150 | 8.3 | 10.0 | 8.1 | 8.7 | 9.7 |
| 300 | 11.3 | 13.8 | 11.1 | 12.1 | 13.6 |
| 600 | 15.8 | 19.3 | 15.6 | 17.1 | 19.3 |

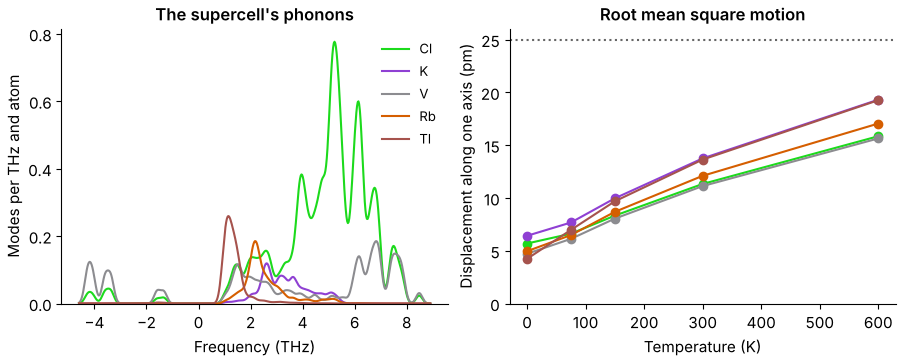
The phonons from which the supercell of 60 atoms is displaced, divided among the elements by their shares of each mode's kinetic energy (left), and each element's harmonic motion (right). Temperatures at which any element passes the dotted line aren't used.

Harmonic motion is taken as a guide only up to 25 pm, and the supercells are displaced as at 0, 300 and 600 K.

### The main supercell, of 60 atoms

At rest its 540 electrons fill 288 and 252 bands in the two spins. VASP's settings, its cycles and its levels round the gap were:

```
ENCUT = 500
EDIFF = 1.8e-05
NBANDS = 342
ISMEAR = 0
SIGMA = 0.02
ISPIN = 2
NUPDOWN = 36
LDAU = True
LDAUL = -1 -1 2 -1 -1
LDAUU = 0 0 1 0 0
METAGGA = R2SCAN
LUSE_VDW = True
BPARAM = 11.95
CPARAM = 0.0093
ISYM = -1
```

```
       N       E                     dE             d eps       ncg     rms          rms(c)
DAV:   1     0.100624777871E+05    0.10062E+05   -0.21542E+05  3045   0.155E+03
DAV:   2     0.173954862807E+04   -0.83229E+04   -0.79204E+04  4215   0.945E+02
DAV:   3    -0.550633899729E+03   -0.22902E+04   -0.21827E+04  5505   0.564E+02
DAV:   4    -0.935491628123E+03   -0.38486E+03   -0.37569E+03  5520   0.226E+02
DAV:   5    -0.993122498375E+03   -0.57631E+02   -0.56113E+02  5520   0.120E+02
DAV:   6    -0.100651590958E+04   -0.13393E+02   -0.12885E+02  5520   0.462E+01    0.705E+02
DAV:   7    -0.785812105168E+03    0.22070E+03   -0.26689E+02  4845   0.715E+01    0.319E+01
DAV:   8    -0.799508591903E+03   -0.13696E+02   -0.90138E+01  5220   0.300E+01    0.285E+01
DAV:   9    -0.805810937101E+03   -0.63023E+01   -0.35916E+01  5445   0.157E+01    0.106E+02
DAV:  10    -0.807015846189E+03   -0.12049E+01   -0.10264E+01  5475   0.110E+01    0.982E+01
DAV:  11    -0.807639977304E+03   -0.62413E+00   -0.30525E+00  5370   0.673E+00    0.785E+01
DAV:  12    -0.808508363435E+03   -0.86839E+00   -0.27426E+00  5115   0.748E+00    0.476E+00
DAV:  13    -0.808505501585E+03    0.28618E-02   -0.11940E+00  5235   0.398E+00    0.184E+01
DAV:  14    -0.808528555973E+03   -0.23054E-01   -0.24222E-01  5490   0.183E+00    0.186E+01
DAV:  15    -0.808522982121E+03    0.55739E-02   -0.75271E-02  5400   0.110E+00    0.129E+01
DAV:  16    -0.808519010258E+03    0.39719E-02   -0.78820E-02  5355   0.104E+00    0.176E+00
DAV:  17    -0.808520592997E+03   -0.15827E-02   -0.26835E-02  5520   0.582E-01    0.801E-01
DAV:  18    -0.808515711248E+03    0.48817E-02   -0.13429E-02  5355   0.522E-01    0.111E+00
DAV:  19    -0.808512558408E+03    0.31528E-02   -0.90036E-03  5265   0.365E-01    0.130E+00
DAV:  20    -0.808510073358E+03    0.24851E-02   -0.46317E-03  5220   0.300E-01    0.107E+00
DAV:  21    -0.808509047011E+03    0.10263E-02   -0.30943E-03  5355   0.200E-01    0.605E-01
DAV:  22    -0.808508574450E+03    0.47256E-03   -0.88191E-04  5355   0.140E-01    0.133E+00
DAV:  23    -0.808507638981E+03    0.93547E-03   -0.13712E-03  4920   0.206E-01    0.154E+00
DAV:  24    -0.808507597663E+03    0.41317E-04   -0.15881E-03  5130   0.129E-01    0.103E+00
DAV:  25    -0.808507603306E+03   -0.56425E-05   -0.45844E-04  4725   0.693E-02    0.181E-01
DAV:  26    -0.808507589733E+03    0.13573E-04   -0.16410E-04  3060   0.547E-02
   1 F= -.80850759E+03 E0= -.80850759E+03  d E =-.378325E-19  mag=    36.0010
```

```
 spin component 1
 k-point     2 :       0.0000    0.0000   -0.5000
  band No.  band energies     occupation
    283       3.4933      1.00000
    284       3.5047      1.00000
    285       3.5135      1.00000
    286       3.5246      1.00000
    287       3.5635      1.00000
    288       3.6045      1.00000
    289       6.1913      0.00000
    290       6.4059      0.00000
    291       6.4810      0.00000
    292       6.5408      0.00000
    293       6.5618      0.00000
    294       6.6067      0.00000
```
The first 22 valence levels, from the gap outwards: 3.6045 3.5635 3.5246 3.5135 3.5047 3.4933 3.4775 3.4594 3.4059 3.4042 3.4018 3.3971 3.3907 3.3847 3.3812 3.3776 3.3614 3.3558 3.3548 3.3500 3.3397 3.3323

In the supercell's zone the valence edge lies at (0, 0, −0.5) in spin 1, and the conduction edge at (0, 0, −0.5) in spin 1. The gap at rest is 6.1913 − 3.6045 = 2.5868 eV, the energy is −808.5076 eV, and the root mean square force 0.038 eV/Å.

Vibrations mix levels that are closer than a phonon's energy, which here reaches 35 meV. So each edge is followed as the mean of a group of levels, cut off at the widest spacing that starts within 35 meV of the edge and ends beyond 35 meV. That is one level for the valence edge, at 3.6045 eV, and one level for the conduction edge, at 6.1913 eV. Their separation at rest is 2.5868 eV, and its change is taken as the gap's shift.

#### Main supercell at 0 K

Pattern 1, forward: 25 cycles, energy −807.5242 eV, root mean square force 0.288 eV/Å.

```
 spin component 1
 k-point     2 :       0.0000    0.0000   -0.5000
  band No.  band energies     occupation
    283       3.5589      1.00000
    284       3.5835      1.00000
    285       3.6242      1.00000
    286       3.6311      1.00000
    287       3.6580      1.00000
    288       3.6883      1.00000
    289       6.2129      0.00000
    290       6.3958      0.00000
    291       6.4083      0.00000
    292       6.4421      0.00000
    293       6.4530      0.00000
    294       6.5456      0.00000
```
The first 22 valence levels, from the gap outwards: 3.6883 3.6580 3.6311 3.6242 3.5835 3.5589 3.5348 3.5146 3.4980 3.4777 3.4540 3.4430 3.4358 3.4220 3.3801 3.3697 3.3453 3.3403 3.3164 3.2951 3.2901 3.2504

Pattern 1, reversed: 27 cycles, energy −807.5180 eV, root mean square force 0.285 eV/Å.

```
 spin component 1
 k-point     2 :       0.0000    0.0000   -0.5000
  band No.  band energies     occupation
    283       3.5165      1.00000
    284       3.5186      1.00000
    285       3.5603      1.00000
    286       3.5704      1.00000
    287       3.6083      1.00000
    288       3.6410      1.00000
    289       6.1483      0.00000
    290       6.3331      0.00000
    291       6.4239      0.00000
    292       6.4392      0.00000
    293       6.4534      0.00000
    294       6.5116      0.00000
```
The first 22 valence levels, from the gap outwards: 3.6410 3.6083 3.5704 3.5603 3.5186 3.5165 3.4899 3.4794 3.4711 3.4319 3.4113 3.3903 3.3890 3.3725 3.3426 3.3152 3.3144 3.3065 3.2929 3.2843 3.2696 3.2492

Pattern 2, forward: 32 cycles, energy −807.5618 eV, root mean square force 0.275 eV/Å.

```
 spin component 1
 k-point     2 :       0.0000    0.0000   -0.5000
  band No.  band energies     occupation
    283       3.4930      1.00000
    284       3.5273      1.00000
    285       3.5436      1.00000
    286       3.5582      1.00000
    287       3.5880      1.00000
    288       3.6549      1.00000
    289       6.1619      0.00000
    290       6.3290      0.00000
    291       6.3991      0.00000
    292       6.4387      0.00000
    293       6.4908      0.00000
    294       6.5288      0.00000
```
The first 22 valence levels, from the gap outwards: 3.6549 3.5880 3.5582 3.5436 3.5273 3.4930 3.4646 3.4455 3.4399 3.4221 3.4132 3.3998 3.3753 3.3654 3.3486 3.3478 3.3239 3.2776 3.2649 3.2583 3.2336 3.2184

Pattern 2, reversed: 27 cycles, energy −807.4858 eV, root mean square force 0.294 eV/Å.

```
 spin component 1
 k-point     2 :       0.0000    0.0000   -0.5000
  band No.  band energies     occupation
    283       3.5338      1.00000
    284       3.5493      1.00000
    285       3.5881      1.00000
    286       3.6386      1.00000
    287       3.6520      1.00000
    288       3.7102      1.00000
    289       6.2052      0.00000
    290       6.3700      0.00000
    291       6.4481      0.00000
    292       6.4904      0.00000
    293       6.5237      0.00000
    294       6.5506      0.00000
```
The first 22 valence levels, from the gap outwards: 3.7102 3.6520 3.6386 3.5881 3.5493 3.5338 3.5267 3.5110 3.4963 3.4772 3.4651 3.4629 3.4427 3.4260 3.4146 3.3759 3.3614 3.3580 3.3459 3.3226 3.2793 3.2783

Pattern 3, forward: 24 cycles, energy −807.5038 eV, root mean square force 0.296 eV/Å.

```
 spin component 1
 k-point     2 :       0.0000    0.0000   -0.5000
  band No.  band energies     occupation
    283       3.5017      1.00000
    284       3.5412      1.00000
    285       3.5584      1.00000
    286       3.5898      1.00000
    287       3.6138      1.00000
    288       3.6448      1.00000
    289       6.2754      0.00000
    290       6.3140      0.00000
    291       6.3984      0.00000
    292       6.4553      0.00000
    293       6.4604      0.00000
    294       6.4908      0.00000
```
The first 22 valence levels, from the gap outwards: 3.6448 3.6138 3.5898 3.5584 3.5412 3.5017 3.4768 3.4715 3.4577 3.4383 3.4294 3.4173 3.4137 3.4016 3.3910 3.3800 3.3758 3.3441 3.3000 3.2945 3.2886 3.2715

Pattern 3, reversed: 25 cycles, energy −807.4779 eV, root mean square force 0.315 eV/Å.

```
 spin component 1
 k-point     2 :       0.0000    0.0000   -0.5000
  band No.  band energies     occupation
    283       3.5446      1.00000
    284       3.5705      1.00000
    285       3.5969      1.00000
    286       3.6055      1.00000
    287       3.6835      1.00000
    288       3.7608      1.00000
    289       6.1025      0.00000
    290       6.3757      0.00000
    291       6.4537      0.00000
    292       6.4619      0.00000
    293       6.4984      0.00000
    294       6.5334      0.00000
```
The first 22 valence levels, from the gap outwards: 3.7608 3.6835 3.6055 3.5969 3.5705 3.5446 3.5413 3.5315 3.4761 3.4561 3.4421 3.4291 3.4203 3.4032 3.3886 3.3726 3.3591 3.3407 3.3123 3.2997 3.2918 3.2670

| Pattern | Separation, forward (eV) | Reversed (eV) | Their mean (eV) | Less that at rest (meV) | Valence edge's shift (meV) | Conduction edge's shift (meV) |
| --- | --- | --- | --- | --- | --- | --- |
| 1 | 2.5246 | 2.5073 | 2.5160 | −70.9 | +60.2 | −10.7 |
| 2 | 2.5070 | 2.4950 | 2.5010 | −85.8 | +78.1 | −7.7 |
| 3 | 2.6306 | 2.3417 | 2.4862 | −100.6 | +98.3 | −2.3 |

The mean shift of the gap is −85.8 meV, with a standard error of 8.6 meV over the 3 patterns.

#### Main supercell at 300 K

Pattern 1, forward: 25 cycles, energy −805.2700 eV, root mean square force 0.473 eV/Å.

```
 spin component 1
 k-point     2 :       0.0000    0.0000   -0.5000
  band No.  band energies     occupation
    283       3.6059      1.00000
    284       3.6638      1.00000
    285       3.6921      1.00000
    286       3.7106      1.00000
    287       3.7182      1.00000
    288       3.7759      1.00000
    289       6.1425      0.00000
    290       6.2421      0.00000
    291       6.2884      0.00000
    292       6.2963      0.00000
    293       6.3577      0.00000
    294       6.4077      0.00000
```
The first 22 valence levels, from the gap outwards: 3.7759 3.7182 3.7106 3.6921 3.6638 3.6059 3.5868 3.5708 3.5552 3.4987 3.4924 3.4560 3.4227 3.3830 3.3560 3.3274 3.2997 3.2958 3.2760 3.2056 3.1923 3.1893

Pattern 1, reversed: 33 cycles, energy −805.3317 eV, root mean square force 0.461 eV/Å.

```
 spin component 1
 k-point     2 :       0.0000    0.0000   -0.5000
  band No.  band energies     occupation
    283       3.5617      1.00000
    284       3.5847      1.00000
    285       3.6095      1.00000
    286       3.6920      1.00000
    287       3.7064      1.00000
    288       3.7120      1.00000
    289       6.1631      0.00000
    290       6.1969      0.00000
    291       6.2519      0.00000
    292       6.3120      0.00000
    293       6.3515      0.00000
    294       6.3952      0.00000
```
The first 22 valence levels, from the gap outwards: 3.7120 3.7064 3.6920 3.6095 3.5847 3.5617 3.5345 3.4952 3.4837 3.4687 3.4099 3.4006 3.3766 3.3591 3.3258 3.3096 3.2925 3.2624 3.2453 3.2360 3.2031 3.1831

Pattern 2, forward: 26 cycles, energy −805.4625 eV, root mean square force 0.443 eV/Å.

```
 spin component 1
 k-point     2 :       0.0000    0.0000   -0.5000
  band No.  band energies     occupation
    283       3.5218      1.00000
    284       3.5837      1.00000
    285       3.6199      1.00000
    286       3.6773      1.00000
    287       3.6963      1.00000
    288       3.7708      1.00000
    289       6.1404      0.00000
    290       6.2462      0.00000
    291       6.2650      0.00000
    292       6.3530      0.00000
    293       6.3710      0.00000
    294       6.3915      0.00000
```
The first 22 valence levels, from the gap outwards: 3.7708 3.6963 3.6773 3.6199 3.5837 3.5218 3.5011 3.4632 3.4614 3.4427 3.3934 3.3850 3.3705 3.3411 3.3115 3.2776 3.2655 3.2461 3.2290 3.1921 3.1712 3.1569

Pattern 2, reversed: 28 cycles, energy −805.2483 eV, root mean square force 0.478 eV/Å.

```
 spin component 1
 k-point     2 :       0.0000    0.0000   -0.5000
  band No.  band energies     occupation
    283       3.5968      1.00000
    284       3.6515      1.00000
    285       3.7075      1.00000
    286       3.7487      1.00000
    287       3.7953      1.00000
    288       3.8418      1.00000
    289       6.1410      0.00000
    290       6.2126      0.00000
    291       6.3138      0.00000
    292       6.3306      0.00000
    293       6.3557      0.00000
    294       6.4192      0.00000
```
The first 22 valence levels, from the gap outwards: 3.8418 3.7953 3.7487 3.7075 3.6515 3.5968 3.5837 3.5604 3.5404 3.5384 3.4986 3.4766 3.4447 3.4304 3.3928 3.3778 3.3505 3.3295 3.2954 3.2856 3.2673 3.2522

Pattern 3, forward: 25 cycles, energy −805.2554 eV, root mean square force 0.509 eV/Å.

```
 spin component 1
 k-point     2 :       0.0000    0.0000   -0.5000
  band No.  band energies     occupation
    283       3.5747      1.00000
    284       3.6199      1.00000
    285       3.6372      1.00000
    286       3.6432      1.00000
    287       3.6953      1.00000
    288       3.7278      1.00000
    289       6.1380      0.00000
    290       6.2681      0.00000
    291       6.2914      0.00000
    292       6.3221      0.00000
    293       6.3509      0.00000
    294       6.4143      0.00000
```
The first 22 valence levels, from the gap outwards: 3.7278 3.6953 3.6432 3.6372 3.6199 3.5747 3.5535 3.5357 3.4845 3.4642 3.4525 3.4362 3.4281 3.4231 3.4029 3.3901 3.3503 3.3183 3.3011 3.2908 3.2623 3.2296

Pattern 3, reversed: 26 cycles, energy −805.1982 eV, root mean square force 0.533 eV/Å.

```
 spin component 1
 k-point     2 :       0.0000    0.0000   -0.5000
  band No.  band energies     occupation
    283       3.6580      1.00000
    284       3.6657      1.00000
    285       3.7003      1.00000
    286       3.7286      1.00000
    287       3.8144      1.00000
    288       3.9111      1.00000
    289       6.0214      0.00000
    290       6.2245      0.00000
    291       6.2982      0.00000
    292       6.3698      0.00000
    293       6.4018      0.00000
    294       6.4364      0.00000
```
The first 22 valence levels, from the gap outwards: 3.9111 3.8144 3.7286 3.7003 3.6657 3.6580 3.6001 3.5914 3.5409 3.5224 3.5137 3.4444 3.4267 3.3936 3.3849 3.3678 3.3442 3.3119 3.2931 3.2664 3.2342 3.2023

| Pattern | Separation, forward (eV) | Reversed (eV) | Their mean (eV) | Less that at rest (meV) | Valence edge's shift (meV) | Conduction edge's shift (meV) |
| --- | --- | --- | --- | --- | --- | --- |
| 1 | 2.3666 | 2.4511 | 2.4089 | −178.0 | +139.5 | −38.5 |
| 2 | 2.3696 | 2.2992 | 2.3344 | −252.4 | +201.8 | −50.6 |
| 3 | 2.4102 | 2.1103 | 2.2603 | −326.6 | +214.9 | −111.6 |

The mean shift of the gap is −252.3 meV, with a standard error of 42.9 meV over the 3 patterns.

#### Main supercell at 600 K

Pattern 1, forward: 26 cycles, energy −802.1215 eV, root mean square force 0.685 eV/Å.

```
 spin component 1
 k-point     2 :       0.0000    0.0000   -0.5000
  band No.  band energies     occupation
    283       3.6681      1.00000
    284       3.7143      1.00000
    285       3.7596      1.00000
    286       3.7874      1.00000
    287       3.8100      1.00000
    288       3.8793      1.00000
    289       6.0022      0.00000
    290       6.0771      0.00000
    291       6.1469      0.00000
    292       6.1913      0.00000
    293       6.2251      0.00000
    294       6.2469      0.00000
```
The first 22 valence levels, from the gap outwards: 3.8793 3.8100 3.7874 3.7596 3.7143 3.6681 3.6645 3.5961 3.5713 3.5275 3.4944 3.4498 3.4168 3.3513 3.3327 3.3303 3.2675 3.2617 3.2294 3.1600 3.1401 3.1087

Pattern 1, reversed: 26 cycles, energy −802.2978 eV, root mean square force 0.664 eV/Å.

```
 spin component 1
 k-point     2 :       0.0000    0.0000   -0.5000
  band No.  band energies     occupation
    283       3.6011      1.00000
    284       3.6201      1.00000
    285       3.7070      1.00000
    286       3.7912      1.00000
    287       3.8013      1.00000
    288       3.8125      1.00000
    289       5.9733      0.00000
    290       6.0297      0.00000
    291       6.0912      0.00000
    292       6.1982      0.00000
    293       6.2186      0.00000
    294       6.2582      0.00000
```
The first 22 valence levels, from the gap outwards: 3.8125 3.8013 3.7912 3.7070 3.6201 3.6011 3.5504 3.5354 3.5080 3.4694 3.4275 3.3723 3.3560 3.3371 3.3314 3.2844 3.2509 3.2267 3.2170 3.1783 3.1646 3.1552

Pattern 2, forward: 27 cycles, energy −802.5447 eV, root mean square force 0.637 eV/Å.

```
 spin component 1
 k-point     2 :       0.0000    0.0000   -0.5000
  band No.  band energies     occupation
    283       3.5638      1.00000
    284       3.6345      1.00000
    285       3.6695      1.00000
    286       3.7399      1.00000
    287       3.7906      1.00000
    288       3.8582      1.00000
    289       6.0789      0.00000
    290       6.1183      0.00000
    291       6.1461      0.00000
    292       6.2092      0.00000
    293       6.2510      0.00000
    294       6.2963      0.00000
```
The first 22 valence levels, from the gap outwards: 3.8582 3.7906 3.7399 3.6695 3.6345 3.5638 3.5166 3.4761 3.4674 3.4449 3.3956 3.3619 3.3493 3.3014 3.2922 3.2150 3.2113 3.2066 3.1893 3.1660 3.1229 3.1052

Pattern 2, reversed: 27 cycles, energy −802.0588 eV, root mean square force 0.700 eV/Å.

```
 spin component 1
 k-point     2 :       0.0000    0.0000   -0.5000
  band No.  band energies     occupation
    283       3.6921      1.00000
    284       3.7658      1.00000
    285       3.8222      1.00000
    286       3.8657      1.00000
    287       3.9322      1.00000
    288       3.9645      1.00000
    289       5.9068      0.00000
    290       6.0889      0.00000
    291       6.1102      0.00000
    292       6.1391      0.00000
    293       6.1923      0.00000
    294       6.2720      0.00000
```
The first 22 valence levels, from the gap outwards: 3.9645 3.9322 3.8657 3.8222 3.7658 3.6921 3.6600 3.6296 3.6151 3.6055 3.5243 3.4894 3.4695 3.4297 3.4051 3.3849 3.3554 3.3259 3.3148 3.2974 3.2722 3.2130

Pattern 3, forward: 25 cycles, energy −802.0498 eV, root mean square force 0.790 eV/Å.

```
 spin component 1
 k-point     2 :       0.0000    0.0000   -0.5000
  band No.  band energies     occupation
    283       3.6345      1.00000
    284       3.6675      1.00000
    285       3.6944      1.00000
    286       3.7140      1.00000
    287       3.7642      1.00000
    288       3.8210      1.00000
    289       5.9614      0.00000
    290       6.1099      0.00000
    291       6.1258      0.00000
    292       6.1904      0.00000
    293       6.2039      0.00000
    294       6.3179      0.00000
```
The first 22 valence levels, from the gap outwards: 3.8210 3.7642 3.7140 3.6944 3.6675 3.6345 3.6011 3.5855 3.5145 3.4878 3.4792 3.4645 3.4489 3.4303 3.4138 3.4085 3.3508 3.3335 3.3254 3.2723 3.2399 3.2041

Pattern 3, reversed: 28 cycles, energy −801.9118 eV, root mean square force 0.810 eV/Å.

```
 spin component 1
 k-point     2 :       0.0000    0.0000   -0.5000
  band No.  band energies     occupation
    283       3.7631      1.00000
    284       3.7883      1.00000
    285       3.8119      1.00000
    286       3.8323      1.00000
    287       3.9393      1.00000
    288       4.0796      1.00000
    289       5.9705      0.00000
    290       6.0392      0.00000
    291       6.1579      0.00000
    292       6.2412      0.00000
    293       6.3076      0.00000
    294       6.3290      0.00000
```
The first 22 valence levels, from the gap outwards: 4.0796 3.9393 3.8323 3.8119 3.7883 3.7631 3.6976 3.6432 3.6210 3.5919 3.5870 3.4630 3.4394 3.4201 3.4003 3.3800 3.3403 3.3126 3.2433 3.2139 3.1749 3.1668

| Pattern | Separation, forward (eV) | Reversed (eV) | Their mean (eV) | Less that at rest (meV) | Valence edge's shift (meV) | Conduction edge's shift (meV) |
| --- | --- | --- | --- | --- | --- | --- |
| 1 | 2.1229 | 2.1608 | 2.1418 | −445.0 | +241.4 | −203.5 |
| 2 | 2.2207 | 1.9423 | 2.0815 | −505.3 | +306.9 | −198.5 |
| 3 | 2.1404 | 1.8909 | 2.0156 | −571.2 | +345.8 | −225.3 |

The mean shift of the gap is −507.1 meV, with a standard error of 36.4 meV over the 3 patterns.

### Wider groups of levels

Displacements also make the edge's levels repel those a little further out. That narrows the gap in the real crystal too, but a supercell holds only a few of those levels, and one that happens to lie close can push far too hard. In a flat band the outermost level is also just that of the site which the displacements favour most. The mean of a wider group, cut off at the widest spacing between 0.15 and 0.35 eV from the edge, has none of these effects among its own levels, real or not, though it keeps those with deeper ones, and may take in other bands that move differently. Its difference from the edge's own shift is counted as an error. In the main supercell the wide groups have 22 and 1 of the valence and conduction levels, whose means lie 2.7650 eV apart at rest.

| Supercell | T (K) | Pattern | Separation, forward (eV) | Reversed (eV) | Their mean less that at rest (meV) |
| --- | --- | --- | --- | --- | --- |
| Main | 0 | 1 | 2.7533 | 2.7290 | −23.9 |
| Main | 0 | 2 | 2.7544 | 2.7408 | −17.4 |
| Main | 0 | 3 | 2.8390 | 2.6437 | −23.7 |
| Main | 300 | 1 | 2.6755 | 2.7334 | −60.6 |
| Main | 300 | 2 | 2.7278 | 2.6425 | −79.9 |
| Main | 300 | 3 | 2.6734 | 2.5252 | −165.7 |
| Main | 600 | 1 | 2.5240 | 2.5325 | −236.8 |
| Main | 600 | 2 | 2.6663 | 2.3598 | −252.0 |
| Main | 600 | 3 | 2.4680 | 2.4291 | −316.5 |

### The amplitudes against DFT's forces

The displaced supercells also test the amplitudes. DFT's forces F do the work W = −F·u against the displacements u, which for harmonic motion is twice the energy E above rest. So 2E − W/2 is the quadratic part of DFT's energy, which should equal the potential's harmonic energy, and W/2 − E is the quartic part.

| T (K) | Pattern | Potential's harmonic energy (eV) | E, mean of the pair (eV) | W, mean of the pair (eV) | Quadratic part (eV) | Quartic part (eV) |
| --- | --- | --- | --- | --- | --- | --- |
| 0 | 1 | 0.772 | 0.986 | 1.985 | 0.981 | 0.006 |
| 0 | 2 | 0.772 | 0.984 | 1.979 | 0.978 | 0.006 |
| 0 | 3 | 0.772 | 1.017 | 2.059 | 1.004 | 0.013 |
| 300 | 1 | 2.266 | 3.207 | 6.508 | 3.159 | 0.047 |
| 300 | 2 | 2.266 | 3.152 | 6.419 | 3.095 | 0.057 |
| 300 | 3 | 2.266 | 3.281 | 6.765 | 3.179 | 0.101 |
| 600 | 1 | 4.372 | 6.298 | 12.968 | 6.112 | 0.186 |
| 600 | 2 | 4.372 | 6.206 | 12.847 | 5.988 | 0.218 |
| 600 | 3 | 4.372 | 6.527 | 13.820 | 6.144 | 0.383 |

The mean work over twice the potential's mean harmonic energy is r = 1.300 at 0 K, r = 1.448 at 300 K and r = 1.511 at 600 K. A ratio above 1, from either part, means that DFT's own amplitudes would be smaller. Their squares, and with them the shift, go as 1/√r at 0 K and nearer to 1/r when warm.

### Polar waves longer than the supercell

A periodic supercell holds no wave longer than itself, and so misses the long-range field of those longitudinal optical phonons, which binds a free electron and a free hole. That part is added by Fröhlich's model, to lowest order, over a sphere of wave vectors with the volume of the supercell's zone. Its radius is q = (6π²/1431)^(1/3) = 0.3459 Å⁻¹. A phonon of energy ħω and strength s moves an edge of mass m into the gap by s (e²k/π) [(n + 1) arctan(q/k) + (n/2) ln|(q − k)/(q + k)|], where k = √(2mω/ħ), n is its Bose occupation and e² = 14.400 eV Å. The second term, for absorption, works against the first, so this part need not grow on warming. Its singularity at q = k is rounded off over a tenth of k.

The phonons and strengths are the poles of the inverse of the direction-averaged permittivity, from this structure's Born charges, modes at Γ and electronic permittivity, ε∞ = 3.220. Those three are taken from the calculation of the permittivity and Born charges, by perturbation theory and finite displacements. The strengths add up to 0.1567, which is 1/ε∞ less the inverse of the static permittivity. The bands' curvatures are second differences of VASP's r²SCAN levels in the relaxed structure, at each edge and 0.05 Å⁻¹ to either side of it:

| Inverse mass (1/mₑ) | Along x | Along y | Along z |
| --- | --- | --- | --- |
| Holes | 0.126 | 0.346 | 0.052 |
| Electrons | −0.199 | 1.165 | 0.073 |

The masses are the inverses of these, and are capped at 50 electron masses. An inverse mass under 0.1 means that the level moves by under 1 meV over that step, or the wrong way, so it shows little more than that the band is flat there. The formula is averaged over 400 directions d, along each of which the inverse mass is the sum of d²/m over x, y and z. Those masses are from a run without a U that started from parallel spins, and the permittivity has its own calculation's spin order and U, so they need not be of the supercell's electronic state.

| Phonon (meV) | Strength s | Hole at 0 K (meV) | Electron at 0 K (meV) | Hole at 300 K (meV) | Electron at 300 K (meV) | Hole at 600 K (meV) | Electron at 600 K (meV) |
| --- | --- | --- | --- | --- | --- | --- | --- |
| 4.16 | 0.0012 | 0.6 | 0.5 | 3.5 | 2.9 | 6.7 | 5.5 |
| 4.61 | 0.0008 | 0.4 | 0.4 | 2.2 | 1.8 | 4.2 | 3.4 |
| 4.77 | 0.0005 | 0.3 | 0.2 | 1.3 | 1.1 | 2.4 | 2.0 |
| 5.32 | 0.0005 | 0.3 | 0.2 | 1.3 | 1.0 | 2.3 | 1.9 |
| 5.48 | 0.0011 | 0.7 | 0.6 | 2.8 | 2.3 | 5.1 | 4.1 |
| 5.61 | 0.0035 | 2.0 | 1.7 | 8.3 | 6.7 | 15.2 | 12.4 |
| 5.94 | 0.0004 | 0.2 | 0.2 | 0.9 | 0.7 | 1.6 | 1.3 |
| 6.02 | 0.0025 | 1.5 | 1.2 | 5.7 | 4.6 | 10.3 | 8.4 |
| 6.30 | 0.0017 | 1.0 | 0.9 | 3.8 | 3.1 | 6.9 | 5.6 |
| 6.63 | 0.0021 | 1.3 | 1.1 | 4.5 | 3.6 | 8.1 | 6.5 |
| 7.11 | 0.0011 | 0.7 | 0.6 | 2.2 | 1.8 | 4.0 | 3.2 |
| 7.88 | 0.0005 | 0.4 | 0.3 | 1.0 | 0.8 | 1.8 | 1.4 |
| 7.99 | 0.0016 | 1.0 | 0.9 | 3.0 | 2.4 | 5.3 | 4.2 |
| 8.24 | 0.0024 | 1.7 | 1.4 | 4.6 | 3.7 | 8.1 | 6.4 |
| 8.29 | 0.0004 | 0.3 | 0.2 | 0.7 | 0.6 | 1.3 | 1.0 |
| 8.47 | 0.0031 | 2.1 | 1.8 | 5.8 | 4.6 | 10.1 | 8.0 |
| 8.90 | 0.0003 | 0.2 | 0.2 | 0.6 | 0.5 | 1.1 | 0.8 |
| 9.09 | 0.0001 | 0.1 | 0.1 | 0.2 | 0.2 | 0.3 | 0.3 |
| 9.30 | 0.0005 | 0.3 | 0.3 | 0.8 | 0.6 | 1.4 | 1.1 |
| 9.39 | 0.0001 | 0.1 | 0.1 | 0.3 | 0.2 | 0.4 | 0.3 |
| 9.51 | 0.0023 | 1.7 | 1.4 | 4.1 | 3.2 | 7.0 | 5.4 |
| 10.00 | 0.0014 | 1.0 | 0.9 | 2.4 | 1.9 | 4.0 | 3.1 |
| 10.09 | 0.0015 | 1.1 | 0.9 | 2.5 | 2.0 | 4.2 | 3.2 |
| 10.23 | 0.0006 | 0.5 | 0.4 | 1.0 | 0.8 | 1.8 | 1.4 |
| 10.38 | 0.0014 | 1.0 | 0.8 | 2.2 | 1.8 | 3.8 | 2.9 |
| 10.99 | 0.0004 | 0.3 | 0.3 | 0.7 | 0.5 | 1.1 | 0.9 |
| 11.07 | 0.0002 | 0.1 | 0.1 | 0.3 | 0.2 | 0.5 | 0.4 |
| 11.32 | 0.0002 | 0.2 | 0.1 | 0.3 | 0.3 | 0.6 | 0.4 |
| 11.33 | 0.0005 | 0.4 | 0.3 | 0.7 | 0.6 | 1.2 | 0.9 |
| 11.50 | 0.0011 | 0.8 | 0.7 | 1.7 | 1.3 | 2.7 | 2.1 |
| 11.65 | 0.0011 | 0.9 | 0.7 | 1.8 | 1.4 | 2.9 | 2.2 |
| 11.74 | 0.0002 | 0.1 | 0.1 | 0.3 | 0.2 | 0.4 | 0.3 |
| 11.77 | 0.0005 | 0.4 | 0.3 | 0.8 | 0.6 | 1.3 | 1.0 |
| 12.05 | 0.0004 | 0.3 | 0.2 | 0.6 | 0.4 | 0.9 | 0.7 |
| 12.54 | 0.0004 | 0.3 | 0.3 | 0.6 | 0.5 | 1.0 | 0.7 |
| 12.64 | 0.0001 | 0.1 | 0.1 | 0.2 | 0.1 | 0.3 | 0.2 |
| 13.03 | 0.0003 | 0.2 | 0.2 | 0.4 | 0.3 | 0.6 | 0.5 |
| 13.19 | 0.0002 | 0.1 | 0.1 | 0.2 | 0.2 | 0.3 | 0.3 |
| 13.36 | 0.0001 | 0.1 | 0.1 | 0.2 | 0.1 | 0.3 | 0.2 |
| 13.39 | 0.0001 | 0.1 | 0.1 | 0.2 | 0.1 | 0.3 | 0.2 |
| 13.56 | 0.0002 | 0.1 | 0.1 | 0.3 | 0.2 | 0.4 | 0.3 |
| 13.78 | 0.0001 | 0.1 | 0.1 | 0.2 | 0.2 | 0.3 | 0.2 |
| 13.86 | 0.0002 | 0.2 | 0.1 | 0.3 | 0.2 | 0.5 | 0.4 |
| 14.10 | 0.0008 | 0.7 | 0.6 | 1.2 | 0.9 | 1.8 | 1.4 |
| 14.15 | 0.0002 | 0.2 | 0.2 | 0.3 | 0.3 | 0.5 | 0.4 |
| 14.63 | 0.0001 | 0.1 | 0.1 | 0.2 | 0.2 | 0.3 | 0.2 |
| 14.88 | 0.0002 | 0.2 | 0.2 | 0.3 | 0.2 | 0.5 | 0.4 |
| 15.02 | 0.0003 | 0.3 | 0.2 | 0.4 | 0.4 | 0.7 | 0.5 |
| 15.24 | 0.0007 | 0.6 | 0.5 | 1.0 | 0.8 | 1.4 | 1.1 |
| 15.66 | 0.0006 | 0.5 | 0.4 | 0.7 | 0.6 | 1.1 | 0.9 |
| 15.73 | 0.0009 | 0.8 | 0.7 | 1.2 | 1.0 | 1.8 | 1.4 |
| 16.07 | 0.0005 | 0.4 | 0.4 | 0.7 | 0.5 | 1.0 | 0.8 |
| 16.15 | 0.0009 | 0.8 | 0.6 | 1.2 | 0.9 | 1.7 | 1.3 |
| 16.31 | 0.0001 | 0.1 | 0.1 | 0.2 | 0.1 | 0.2 | 0.2 |
| 16.48 | 0.0005 | 0.4 | 0.4 | 0.6 | 0.5 | 0.9 | 0.7 |
| 16.58 | 0.0007 | 0.6 | 0.5 | 0.8 | 0.7 | 1.2 | 1.0 |
| 16.66 | 0.0001 | 0.1 | 0.1 | 0.1 | 0.1 | 0.2 | 0.2 |
| 16.79 | 0.0015 | 1.3 | 1.1 | 1.9 | 1.5 | 2.7 | 2.1 |
| 16.94 | 0.0005 | 0.5 | 0.4 | 0.7 | 0.6 | 1.0 | 0.8 |
| 17.13 | 0.0007 | 0.6 | 0.5 | 0.9 | 0.7 | 1.3 | 1.0 |
| 17.33 | 0.0002 | 0.2 | 0.1 | 0.2 | 0.2 | 0.4 | 0.3 |
| 17.40 | 0.0007 | 0.6 | 0.5 | 0.9 | 0.7 | 1.3 | 1.0 |
| 17.55 | 0.0006 | 0.6 | 0.5 | 0.8 | 0.7 | 1.2 | 0.9 |
| 17.76 | 0.0004 | 0.4 | 0.3 | 0.5 | 0.4 | 0.7 | 0.6 |
| 17.93 | 0.0009 | 0.8 | 0.7 | 1.1 | 0.9 | 1.6 | 1.2 |
| 18.13 | 0.0116 | 10.3 | 8.7 | 14.4 | 11.8 | 20.2 | 16.1 |
| 18.38 | 0.0013 | 1.1 | 0.9 | 1.5 | 1.3 | 2.1 | 1.7 |
| 18.42 | 0.0010 | 0.9 | 0.8 | 1.2 | 1.0 | 1.7 | 1.4 |
| 18.59 | 0.0007 | 0.6 | 0.5 | 0.9 | 0.7 | 1.2 | 1.0 |
| 18.74 | 0.0002 | 0.1 | 0.1 | 0.2 | 0.2 | 0.3 | 0.2 |
| 18.87 | 0.0001 | 0.1 | 0.1 | 0.1 | 0.1 | 0.2 | 0.1 |
| 18.96 | 0.0007 | 0.6 | 0.5 | 0.8 | 0.7 | 1.1 | 0.9 |
| 19.40 | 0.0004 | 0.4 | 0.3 | 0.5 | 0.4 | 0.7 | 0.5 |
| 19.47 | 0.0011 | 1.0 | 0.8 | 1.3 | 1.1 | 1.7 | 1.4 |
| 19.63 | 0.0002 | 0.2 | 0.1 | 0.2 | 0.2 | 0.3 | 0.2 |
| 19.83 | 0.0002 | 0.2 | 0.2 | 0.3 | 0.2 | 0.3 | 0.3 |
| 20.25 | 0.0020 | 1.8 | 1.6 | 2.4 | 2.0 | 3.2 | 2.6 |
| 20.40 | 0.0005 | 0.5 | 0.4 | 0.6 | 0.5 | 0.8 | 0.7 |
| 20.66 | 0.0005 | 0.5 | 0.4 | 0.6 | 0.5 | 0.8 | 0.7 |
| 21.18 | 0.0001 | 0.1 | 0.1 | 0.1 | 0.1 | 0.2 | 0.2 |
| 21.32 | 0.0011 | 1.0 | 0.8 | 1.2 | 1.0 | 1.6 | 1.3 |
| 21.42 | 0.0004 | 0.3 | 0.3 | 0.4 | 0.4 | 0.5 | 0.4 |
| 21.51 | 0.0016 | 1.5 | 1.2 | 1.8 | 1.5 | 2.3 | 2.0 |
| 21.63 | 0.0002 | 0.2 | 0.1 | 0.2 | 0.2 | 0.2 | 0.2 |
| 21.76 | 0.0037 | 3.4 | 2.9 | 4.2 | 3.6 | 5.4 | 4.5 |
| 26.05 | 0.0001 | 0.1 | 0.1 | 0.1 | 0.1 | 0.1 | 0.1 |
| 29.00 | 0.0001 | 0.1 | 0.1 | 0.2 | 0.1 | 0.2 | 0.2 |
| 29.59 | 0.0002 | 0.2 | 0.2 | 0.2 | 0.2 | 0.2 | 0.2 |
| 29.96 | 0.0002 | 0.2 | 0.2 | 0.2 | 0.2 | 0.2 | 0.2 |
| 30.40 | 0.0001 | 0.1 | 0.1 | 0.1 | 0.1 | 0.2 | 0.1 |
| 30.76 | 0.0004 | 0.4 | 0.4 | 0.4 | 0.4 | 0.4 | 0.4 |
| 31.07 | 0.0033 | 3.4 | 2.9 | 3.5 | 3.1 | 3.6 | 3.4 |
| 32.04 | 0.0007 | 0.7 | 0.6 | 0.7 | 0.6 | 0.7 | 0.7 |
| 32.20 | 0.0001 | 0.1 | 0.1 | 0.1 | 0.1 | 0.1 | 0.1 |
| 32.59 | 0.0004 | 0.4 | 0.4 | 0.4 | 0.4 | 0.4 | 0.4 |
| 32.86 | 0.0002 | 0.2 | 0.1 | 0.2 | 0.2 | 0.2 | 0.2 |
| 32.95 | 0.0009 | 0.9 | 0.8 | 0.9 | 0.8 | 0.9 | 0.9 |
| 33.06 | 0.0011 | 1.2 | 1.0 | 1.2 | 1.1 | 1.2 | 1.1 |
| 33.19 | 0.0079 | 8.3 | 7.1 | 8.3 | 7.4 | 8.2 | 8.1 |
| 33.31 | 0.0002 | 0.2 | 0.2 | 0.2 | 0.2 | 0.2 | 0.2 |
| 33.43 | 0.0019 | 2.0 | 1.7 | 2.0 | 1.8 | 2.0 | 2.0 |
| 34.93 | 0.0002 | 0.2 | 0.2 | 0.2 | 0.2 | 0.2 | 0.2 |
| 35.63 | 0.0002 | 0.2 | 0.2 | 0.2 | 0.2 | 0.2 | 0.2 |
| 35.79 | 0.0002 | 0.2 | 0.2 | 0.2 | 0.2 | 0.2 | 0.2 |
| 36.66 | 0.0003 | 0.3 | 0.3 | 0.3 | 0.3 | 0.3 | 0.3 |
| 37.37 | 0.0524 | 56.5 | 48.4 | 54.8 | 49.8 | 51.3 | 52.8 |
| 38.44 | 0.0078 | 8.4 | 7.2 | 8.1 | 7.4 | 7.5 | 7.8 |
| Sum | 0.1567 | 145.1 | 123.6 | 207.0 | 175.8 | 280.3 | 241.0 |

Both edges move into the gap, so its shift is minus their sum. A band isn't parabolic over the whole sphere, so the sum is repeated with every mass halved and doubled, and the larger change is its error bar.

| T (K) | Shift of the gap (meV) | With the masses halved | Doubled | Error bar |
| --- | --- | --- | --- | --- |
| 0 | −268.8 | −216.0 | −322.1 | 53.3 |
| 300 | −382.8 | −343.9 | −384.3 | 38.9 |
| 600 | −521.3 | −514.1 | −441.2 | 80.2 |

Fröhlich's coupling constant, the sum of s e²k/2ħω averaged over directions, is 10.96 for holes and 9.34 for electrons with these masses. The carriers' calculation uses its own bands' thermally averaged masses and one effective phonon, so its constants differ.

### Thermal expansion

The supercells keep the static lattice. In the calculation of compression and biaxial strain, VASP's relaxations under pressure changed this polymorph's gap by dE/d ln V = −1.88 eV. The calculation of thermal expansion and heat capacity works to first order in the phonons' Grüneisen tensors, in the structure search's learned potential, which isn't PET-MAD. It gave the volume's expansion coefficient, in 10⁻⁶/K, as 55.9 at 100 K, 70.8 at 200 K, 74.7 at 300 K, 76.2 at 400 K and 77.3 at 600 K. That is joined by straight lines from zero at 0 K and integrated. This leaves out the expansion by zero-point motion, and takes the cell to swell in the shape in which it shrinks under pressure.

| T (K) | ΔV/V | Shift of the gap (meV) |
| --- | --- | --- |
| 300 | 0.01640 | −1.88 eV × 0.01640 = −30.8 |
| 600 | 0.03930 | −1.88 eV × 0.03930 = −73.9 |

### Error bars and the sum

The sampling error is the standard error over the patterns. The error from the choice of levels is the difference from the wide groups' mean shifts, of −21.6 meV at 0 K, −102.0 meV at 300 K and −268.4 meV at 600 K. The error from the amplitudes is the shift times |1/√r − 1| at 0 K, and times |1/r − 1| above.

| T (K) | Sampling (meV) | Choice of levels (meV) | Supercell's size, by the wider groups (meV) | Amplitudes (meV) | In quadrature (meV) | DFT's restoring work over the harmonic one |
| --- | --- | --- | --- | --- | --- | --- |
| 0 | 8.6 | 64.1 | not tested | 10.5 | 65.5 | 1.30 |
| 300 | 42.9 | 150.3 | not tested | 78.1 | 174.7 | 1.45 |
| 600 | 36.4 | 238.7 | not tested | 171.5 | 296.2 | 1.51 |

The parts add up as follows, and their bars in quadrature.

| T (K) | In the supercell (meV) | By longer polar waves (meV) | By expansion (meV) | In all (meV) |
| --- | --- | --- | --- | --- |
| 0 | −86 ± 66 | −269 ± 53 | 0 | −355 ± 85 |
| 300 | −252 ± 175 | −383 ± 39 | −31 | −666 ± 179 |
| 600, with strained bonds | −507 ± 296 | −521 ± 80 | −74 | −1102 ± 307 |

Between 0 and 300 K the slope is (−666 − (−355))/300 = −1.037 meV/K. The patterns' own slopes in the supercell are −0.357, −0.555 and −0.753 meV/K, with a standard error of 0.114. The errors from the levels, the size and the amplitudes change between those temperatures by 0.287, 0.000 and 0.225 meV/K, and all four in quadrature give ±0.382 meV/K.

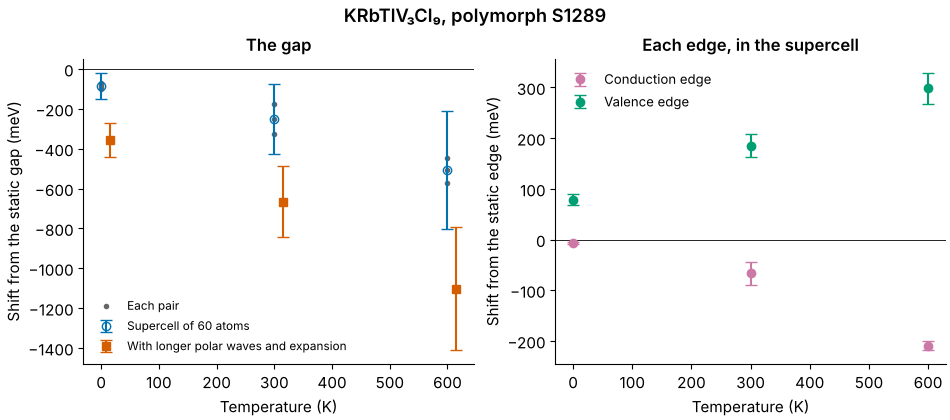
The gap's shift from its value with the atoms at rest, with its error bars (left), and each edge's shift in the main supercell, with its standard error (right). Points of one temperature are set a little apart. The harmonic points at 600 K have strained bonds.

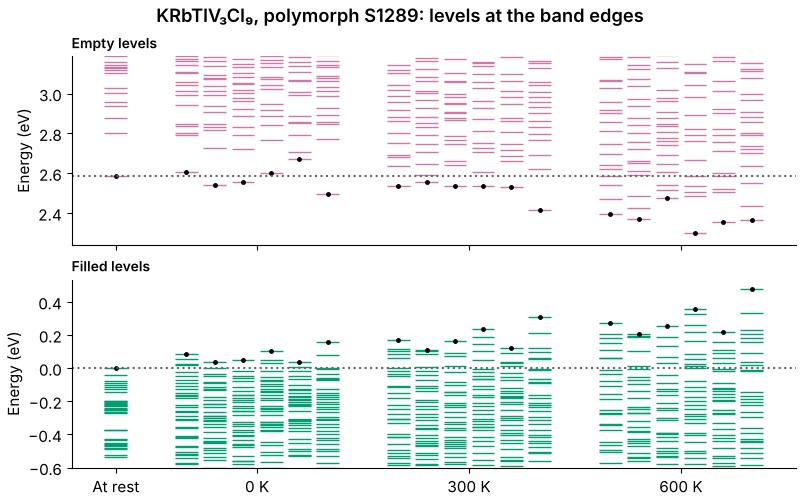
The levels at each band edge's wave vector in the main supercell, at rest and in each displaced arrangement that is used, measured from the highest filled level at rest. Black dots are the means that stand for the edges, and the dotted lines are those at rest.

### Limits

No bar covers the functional's error in the coupling, or the error of the expansion's part. Self-trapping, spin disorder and spin–orbit coupling are left out. Each edge is followed at one wave vector and in one spin, and another may pass it.

The valence edge lies among many close levels, so its outermost ones pick out whichever sites the displacements favour. Reversal doesn't cancel that, and it grows with the supercell. Its wider group moves by +15, +35 and +59 meV, which that edge's standard errors don't cover, and the error from the choice of levels is one-sided, towards a smaller shift.

10 of the supercell's 177 modes are imaginary or under 0.25 THz in the potential. They are given no amplitude, so their part of the harmonic shift is missing and no bar covers it.

The potential has no minimum at this structure, as relaxing moved its atoms by up to 0.59 Å. Its curvatures were taken at DFT's positions, where its forces reach 0.94 eV/Å, and no dynamics was run in it. It has no spins.

At 0, 300 and 600 K DFT's restoring work is over 1.25 times the harmonic one. The amplitudes' error is then one-sided, towards a smaller shift. Rows where it is over 1.5 times are marked as strained. At 600 K the most shortened contact, Cl–Tl, closes from 3.78 to 2.98 Å.

Fröhlich's coupling constant is 11.0 for holes and 9.3 for electrons, from the masses at the very edges and summed over all polar phonons (thermally averaged masses and one effective phonon, as used for mobility, give other values). The longer polar waves are taken only to lowest order, which no bar covers.

The longer polar waves' part is for a free electron and a free hole, and would be smaller for a bound pair. Its bar is from halving and doubling the masses. They come from a run without a U that started from parallel spins, so this state's own may lie outside that range.

The expansion by zero-point motion is left out.

### Wall time and hardware

Phonons by finite displacements in PET-MAD, supercells of 60 atoms: 74 s of wall time on 16 virtual x86-64 CPUs (AMD EPYC), loading included
VASP, r²SCAN+rVV10+U with spin, self-consistent supercell of 60 atoms: a median of 19 min of wall time each (10 to 39 over 19 runs, to the nearest minute), on 60 virtual x86-64 CPUs of shared hosts
VASP, r²SCAN+rVV10+U with spin, the cell of 60 atoms on a 3×3×2 mesh: 169 min of wall time on 60 virtual x86-64 CPUs

## Molecular dynamics of KRbTlV3Cl9, polymorph S1289

Classical molecular dynamics in a learned interatomic potential, by velocity Verlet with stochastic rescaling of the velocities and of the cell, which sample the constant-temperature, constant-pressure ensemble. It asks whether the structure survives heat, where it melts, and how its atoms move. The nuclei are classical, which overstates the heat capacity and the expansion of light or stiffly bound atoms near room temperature, and understates their motion. The potential has no explicit electrons or spins. The runs last tens of picoseconds in small boxes, so surviving them shows that nothing happens quickly, and says nothing of slow decomposition.

### The box

Relaxed again in the learned potential, the cell has 60 atoms, with a = 9.481, b = 11.295 and c = 14.997 Å, α = 75.4°, β = 84.1° and γ = 66.6°. Its volume is 23.781 Å³ per atom, 0.3% less than in r²SCAN+rVV10. This is the smallest cell with its shortest edges, and all directions below refer to it.

| Atom | Element | x | y | z |
| --- | --- | --- | --- | --- |
| 1 | Cl | 0.5202 | 0.0434 | 0.5980 |
| 2 | Cl | 0.4802 | 0.2896 | 0.4002 |
| 3 | Cl | 0.0233 | 0.1087 | 0.9013 |
| 4 | Cl | 0.9758 | 0.2255 | 0.0993 |
| 5 | Cl | 0.1764 | 0.1929 | 0.4981 |
| 6 | Cl | 0.8233 | 0.1422 | 0.5027 |
| 7 | Cl | 0.6768 | 0.8582 | 0.0002 |
| 8 | Cl | 0.3234 | 0.4751 | 0.0029 |
| 9 | Cl | 0.7799 | 0.0619 | 0.2942 |
| 10 | Cl | 0.2183 | 0.2770 | 0.7027 |
| 11 | Cl | 0.2759 | 0.2588 | 0.2068 |
| 12 | Cl | 0.7269 | 0.0797 | 0.7934 |
| 13 | Cl | 0.5224 | 0.7106 | 0.5976 |
| 14 | Cl | 0.4815 | 0.9558 | 0.4005 |
| 15 | Cl | 0.0223 | 0.7744 | 0.9025 |
| 16 | Cl | 0.9746 | 0.8918 | 0.0997 |
| 17 | Cl | 0.1784 | 0.8565 | 0.4970 |
| 18 | Cl | 0.8256 | 0.8096 | 0.4986 |
| 19 | Cl | 0.6762 | 0.5220 | 0.0019 |
| 20 | Cl | 0.3212 | 0.1423 | 0.0016 |
| 21 | Cl | 0.7892 | 0.7206 | 0.2962 |
| 22 | Cl | 0.2170 | 0.9418 | 0.7026 |
| 23 | Cl | 0.2703 | 0.9226 | 0.2076 |
| 24 | Cl | 0.7200 | 0.7437 | 0.7968 |
| 25 | Cl | 0.5216 | 0.3767 | 0.5980 |
| 26 | Cl | 0.4822 | 0.6231 | 0.4000 |
| 27 | Cl | 0.0223 | 0.4423 | 0.9019 |
| 28 | Cl | 0.9753 | 0.5577 | 0.1001 |
| 29 | Cl | 0.1791 | 0.5262 | 0.4944 |
| 30 | Cl | 0.8253 | 0.4727 | 0.5010 |
| 31 | Cl | 0.6769 | 0.1915 | 0.0016 |
| 32 | Cl | 0.3206 | 0.8090 | 0.0015 |
| 33 | Cl | 0.7798 | 0.3896 | 0.2939 |
| 34 | Cl | 0.2255 | 0.6078 | 0.7038 |
| 35 | Cl | 0.2714 | 0.5882 | 0.2093 |
| 36 | Cl | 0.7237 | 0.4079 | 0.7941 |
| 37 | K | 0.5622 | 0.3382 | 0.1754 |
| 38 | K | 0.0656 | 0.4493 | 0.3275 |
| 39 | K | 0.0647 | 0.7879 | 0.3269 |
| 40 | K | 0.9356 | 0.2136 | 0.6715 |
| 41 | V | 0.8427 | 0.9877 | 0.9461 |
| 42 | V | 0.1567 | 0.3465 | 0.0552 |
| 43 | V | 0.3417 | 0.2857 | 0.5521 |
| 44 | V | 0.6598 | 0.0488 | 0.4462 |
| 45 | V | 0.8417 | 0.6530 | 0.9474 |
| 46 | V | 0.1548 | 0.0131 | 0.0553 |
| 47 | V | 0.3409 | 0.9523 | 0.5516 |
| 48 | V | 0.6620 | 0.7140 | 0.4456 |
| 49 | V | 0.8428 | 0.3201 | 0.9462 |
| 50 | V | 0.1559 | 0.6788 | 0.0564 |
| 51 | V | 0.3438 | 0.6181 | 0.5516 |
| 52 | V | 0.6595 | 0.3809 | 0.4456 |
| 53 | Rb | 0.4282 | 0.9993 | 0.8272 |
| 54 | Rb | 0.5679 | 0.0015 | 0.1746 |
| 55 | Rb | 0.9308 | 0.5521 | 0.6708 |
| 56 | Rb | 0.5671 | 0.6699 | 0.1740 |
| 57 | Tl | 0.9366 | 0.8789 | 0.6761 |
| 58 | Tl | 0.4367 | 0.6602 | 0.8256 |
| 59 | Tl | 0.0642 | 0.1208 | 0.3248 |
| 60 | Tl | 0.4357 | 0.3317 | 0.8244 |

It was repeated 2×2×1 times, which gives 240 atoms and a box 14.5 Å wide at its narrowest. The time step was 3 fs, set by the lightest atom.

### Heating until it flows

Three independent runs began at 100 K and were heated at 20 K/ps at zero pressure, with the cell free to change size and shape. The first run's table has every element. Each row is a mean over 2 ps. An element's order is the projection of its 20 strongest Bragg amplitudes on those of the crystal at rest, Re Σ F(hkl) F₀(hkl)* / Σ |F₀(hkl)|². Vibration lowers it gently, and melting takes it to 0. Its move is the mean squared shift, in Å², of its atoms' mean positions since two rows before. The order counts as lost from where its mean over the atoms stays under 0.25, which sliding layers or turning groups can bring about too. The box flows from where every element's move stays over 1.5 Å².

| T (K) | Enthalpy (meV/atom) | V (Å³/atom) | Cl order | K order | V order | Rb order | Tl order | Mean order | Cl move | K move | V move | Rb move | Tl move |
| --- | --- | --- | --- | --- | --- | --- | --- | --- | --- | --- | --- | --- | --- |
| 120 | 0.0 | 24.014 | 0.98 | 0.99 | 0.99 | 0.99 | 0.99 | 0.98 | 0.00 | 0.00 | 0.00 | 0.00 | 0.00 |
| 160 | 10.4 | 24.071 | 0.97 | 0.98 | 0.99 | 0.98 | 0.98 | 0.98 | 0.00 | 0.00 | 0.00 | 0.00 | 0.00 |
| 199 | 19.2 | 24.135 | 0.97 | 0.97 | 0.99 | 0.98 | 0.98 | 0.97 | 0.00 | 0.00 | 0.00 | 0.00 | 0.00 |
| 239 | 31.2 | 24.239 | 0.96 | 0.97 | 0.98 | 0.98 | 0.97 | 0.97 | 0.00 | 0.00 | 0.00 | 0.00 | 0.00 |
| 279 | 43.3 | 24.377 | 0.95 | 0.96 | 0.98 | 0.97 | 0.97 | 0.96 | 0.00 | 0.00 | 0.00 | 0.00 | 0.00 |
| 319 | 52.1 | 24.349 | 0.95 | 0.96 | 0.98 | 0.97 | 0.96 | 0.96 | 0.00 | 0.00 | 0.00 | 0.00 | 0.00 |
| 358 | 65.4 | 24.403 | 0.94 | 0.96 | 0.97 | 0.96 | 0.96 | 0.95 | 0.00 | 0.00 | 0.00 | 0.00 | 0.00 |
| 398 | 70.8 | 24.526 | 0.94 | 0.96 | 0.97 | 0.97 | 0.95 | 0.95 | 0.00 | 0.00 | 0.00 | 0.00 | 0.00 |
| 438 | 86.1 | 24.674 | 0.93 | 0.94 | 0.96 | 0.95 | 0.94 | 0.94 | 0.00 | 0.00 | 0.00 | 0.00 | 0.00 |
| 478 | 95.3 | 24.740 | 0.92 | 0.92 | 0.96 | 0.95 | 0.93 | 0.93 | 0.00 | 0.00 | 0.00 | 0.00 | 0.01 |
| 518 | 104.9 | 24.754 | 0.91 | 0.91 | 0.96 | 0.94 | 0.93 | 0.93 | 0.00 | 0.00 | 0.00 | 0.00 | 0.00 |
| 557 | 120.3 | 25.047 | 0.90 | 0.93 | 0.96 | 0.92 | 0.92 | 0.92 | 0.00 | 0.00 | 0.00 | 0.00 | 0.01 |
| 597 | 134.0 | 25.113 | 0.90 | 0.91 | 0.95 | 0.93 | 0.91 | 0.91 | 0.00 | 0.00 | 0.00 | 0.00 | 0.01 |
| 637 | 134.4 | 24.928 | 0.89 | 0.91 | 0.95 | 0.92 | 0.91 | 0.91 | 0.00 | 0.00 | 0.00 | 0.01 | 0.01 |
| 677 | 151.1 | 25.050 | 0.88 | 0.91 | 0.94 | 0.92 | 0.90 | 0.90 | 0.00 | 0.01 | 0.00 | 0.01 | 0.01 |
| 716 | 163.7 | 25.329 | 0.87 | 0.90 | 0.94 | 0.90 | 0.90 | 0.89 | 0.00 | 0.01 | 0.00 | 0.01 | 0.01 |
| 756 | 176.3 | 25.670 | 0.87 | 0.89 | 0.94 | 0.91 | 0.90 | 0.89 | 0.01 | 0.01 | 0.00 | 0.01 | 0.02 |
| 796 | 188.4 | 25.570 | 0.85 | 0.89 | 0.93 | 0.90 | 0.88 | 0.88 | 0.00 | 0.01 | 0.00 | 0.01 | 0.02 |
| 836 | 191.3 | 25.598 | 0.86 | 0.88 | 0.93 | 0.89 | 0.86 | 0.88 | 0.00 | 0.01 | 0.00 | 0.01 | 0.02 |
| 876 | 205.4 | 25.878 | 0.84 | 0.87 | 0.93 | 0.88 | 0.86 | 0.87 | 0.01 | 0.01 | 0.00 | 0.01 | 0.03 |
| 915 | 213.4 | 25.916 | 0.83 | 0.87 | 0.92 | 0.87 | 0.87 | 0.86 | 0.01 | 0.01 | 0.00 | 0.02 | 0.02 |
| 955 | 233.7 | 26.244 | 0.81 | 0.85 | 0.91 | 0.86 | 0.83 | 0.84 | 0.01 | 0.02 | 0.00 | 0.01 | 0.02 |
| 995 | 250.2 | 26.461 | 0.80 | 0.83 | 0.91 | 0.85 | 0.83 | 0.83 | 0.01 | 0.02 | 0.01 | 0.01 | 0.02 |
| 1035 | 259.6 | 26.369 | 0.79 | 0.82 | 0.91 | 0.84 | 0.83 | 0.82 | 0.01 | 0.02 | 0.01 | 0.02 | 0.02 |
| 1074 | 256.3 | 26.207 | 0.80 | 0.85 | 0.90 | 0.83 | 0.82 | 0.83 | 0.01 | 0.02 | 0.01 | 0.02 | 0.03 |
| 1114 | 279.1 | 26.615 | 0.76 | 0.81 | 0.88 | 0.82 | 0.78 | 0.79 | 0.01 | 0.03 | 0.01 | 0.02 | 0.04 |
| 1154 | 292.6 | 26.538 | 0.76 | 0.81 | 0.89 | 0.83 | 0.77 | 0.79 | 0.02 | 0.03 | 0.01 | 0.02 | 0.05 |
| 1194 | 298.1 | 26.392 | 0.78 | 0.81 | 0.89 | 0.84 | 0.83 | 0.81 | 0.01 | 0.04 | 0.01 | 0.03 | 0.03 |
| 1234 | 304.2 | 26.707 | 0.78 | 0.78 | 0.89 | 0.84 | 0.83 | 0.81 | 0.01 | 0.02 | 0.01 | 0.02 | 0.04 |
| 1273 | 327.9 | 27.053 | 0.75 | 0.77 | 0.88 | 0.79 | 0.79 | 0.78 | 0.02 | 0.03 | 0.01 | 0.04 | 0.05 |
| 1313 | 338.7 | 27.072 | 0.75 | 0.76 | 0.88 | 0.83 | 0.81 | 0.78 | 0.02 | 0.03 | 0.01 | 0.03 | 0.05 |
| 1353 | 352.0 | 27.335 | 0.75 | 0.81 | 0.88 | 0.82 | 0.76 | 0.79 | 0.02 | 0.06 | 0.01 | 0.04 | 0.08 |
| 1393 | 363.0 | 27.215 | 0.72 | 0.75 | 0.86 | 0.76 | 0.80 | 0.76 | 0.02 | 0.04 | 0.02 | 0.04 | 0.05 |
| 1433 | 383.6 | 27.854 | 0.71 | 0.72 | 0.85 | 0.76 | 0.73 | 0.74 | 0.03 | 0.06 | 0.02 | 0.04 | 0.07 |
| 1472 | 406.0 | 27.824 | 0.67 | 0.73 | 0.83 | 0.75 | 0.68 | 0.72 | 0.03 | 0.06 | 0.02 | 0.06 | 0.06 |
| 1512 | 403.9 | 27.928 | 0.68 | 0.75 | 0.85 | 0.75 | 0.68 | 0.73 | 0.03 | 0.06 | 0.02 | 0.08 | 0.10 |
| 1552 | 426.2 | 28.804 | 0.64 | 0.65 | 0.82 | 0.70 | 0.62 | 0.68 | 0.07 | 0.11 | 0.04 | 0.15 | 0.27 |
| 1592 | 457.2 | 29.017 | 0.62 | 0.66 | 0.80 | 0.69 | 0.63 | 0.66 | 0.04 | 0.14 | 0.02 | 0.09 | 0.20 |
| 1631 | 458.7 | 28.804 | 0.66 | 0.68 | 0.83 | 0.67 | 0.66 | 0.69 | 0.08 | 0.20 | 0.04 | 0.14 | 0.30 |
| 1671 | 476.1 | 29.572 | 0.60 | 0.61 | 0.77 | 0.60 | 0.65 | 0.64 | 0.08 | 0.21 | 0.07 | 0.19 | 0.35 |
| 1711 | 555.3 | 30.888 | 0.26 | 0.28 | 0.46 | 0.38 | 0.37 | 0.32 | 1.62 | 3.29 | 1.16 | 1.39 | 1.63 |
| 1751 | 618.5 | 33.060 | 0.04 | 0.14 | 0.11 | 0.16 | 0.16 | 0.08 | 6.61 | 10.60 | 5.20 | 6.25 | 6.57 |
| 1791 | 655.7 | 34.354 | 0.00 | 0.01 | 0.03 | 0.02 | 0.04 | 0.01 | 16.07 | 29.57 | 9.35 | 19.87 | 23.27 |
| 1830 | 680.0 | 36.486 | 0.02 | 0.00 | 0.03 | 0.00 | -0.02 | 0.01 | 20.08 | 42.61 | 12.69 | 24.05 | 24.46 |
| 1870 | 712.6 | 38.410 | 0.02 | 0.07 | 0.04 | -0.02 | 0.02 | 0.02 | 17.99 | 25.90 | 15.74 | 33.28 | 33.02 |
| 1910 | 745.0 | 39.142 | -0.01 | 0.01 | 0.01 | -0.03 | -0.01 | 0.00 | 27.83 | 27.30 | 25.43 | 36.00 | 31.87 |

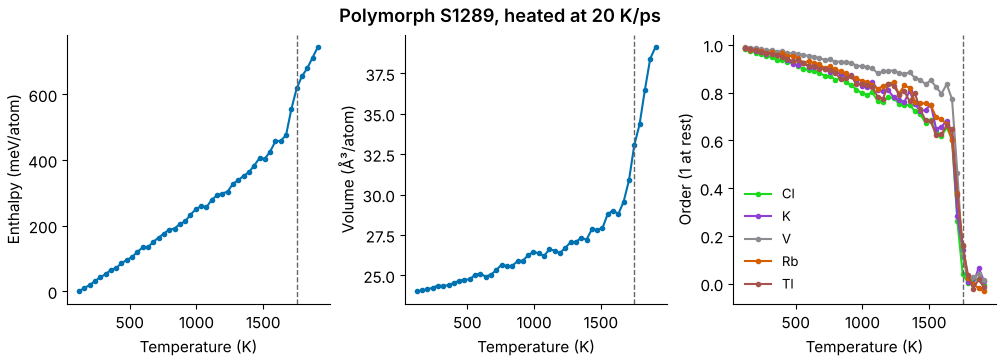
The enthalpy (from the first point), volume and each element's order as polymorph S1289 is heated at 20 K/ps in the learned potential. The dashed line, at 1751 K, is where the order's mean over the atoms falls under 0.25 for good.

Heated at 20 K/ps, the crystal lost its order at about 1751 K and flowed from there. A perfect crystal with no surface superheats at this rate, so it would melt below where it flowed.

Another run, with the order's mean over the atoms, and the least move among the elements:

| T (K) | Enthalpy (meV/atom) | V (Å³/atom) | Mean order | Move |
| --- | --- | --- | --- | --- |
| 120 | 0.0 | 23.978 | 0.98 | 0.00 |
| 160 | 8.2 | 24.105 | 0.98 | 0.00 |
| 199 | 19.2 | 24.003 | 0.97 | 0.00 |
| 239 | 29.6 | 24.352 | 0.97 | 0.00 |
| 279 | 40.0 | 24.308 | 0.96 | 0.00 |
| 319 | 51.2 | 24.468 | 0.96 | 0.00 |
| 358 | 62.9 | 24.462 | 0.95 | 0.00 |
| 398 | 73.5 | 24.529 | 0.94 | 0.00 |
| 438 | 83.8 | 24.557 | 0.94 | 0.00 |
| 478 | 92.0 | 24.775 | 0.94 | 0.00 |
| 518 | 103.3 | 24.754 | 0.93 | 0.00 |
| 557 | 119.2 | 24.705 | 0.92 | 0.00 |
| 597 | 128.4 | 24.860 | 0.91 | 0.00 |
| 637 | 132.9 | 25.050 | 0.92 | 0.00 |
| 677 | 153.0 | 25.084 | 0.90 | 0.00 |
| 716 | 163.5 | 25.271 | 0.89 | 0.00 |
| 756 | 172.2 | 25.216 | 0.88 | 0.00 |
| 796 | 181.9 | 25.291 | 0.87 | 0.00 |
| 836 | 193.4 | 25.455 | 0.87 | 0.00 |
| 876 | 206.4 | 25.685 | 0.86 | 0.00 |
| 915 | 217.5 | 26.033 | 0.86 | 0.00 |
| 955 | 226.3 | 25.567 | 0.85 | 0.00 |
| 995 | 231.7 | 25.852 | 0.86 | 0.00 |
| 1035 | 249.7 | 26.480 | 0.84 | 0.00 |
| 1074 | 256.5 | 25.907 | 0.84 | 0.00 |
| 1114 | 267.2 | 26.437 | 0.82 | 0.01 |
| 1154 | 288.0 | 26.663 | 0.82 | 0.01 |
| 1194 | 288.6 | 26.768 | 0.82 | 0.01 |
| 1234 | 304.7 | 27.071 | 0.80 | 0.01 |
| 1273 | 322.7 | 26.918 | 0.79 | 0.01 |
| 1313 | 329.1 | 26.672 | 0.78 | 0.01 |
| 1353 | 346.2 | 27.142 | 0.76 | 0.01 |
| 1393 | 371.5 | 27.515 | 0.75 | 0.02 |
| 1433 | 411.3 | 27.896 | 0.73 | 0.02 |
| 1472 | 391.2 | 27.995 | 0.72 | 0.02 |
| 1512 | 441.1 | 28.889 | 0.67 | 0.04 |
| 1552 | 463.8 | 29.351 | 0.62 | 0.21 |
| 1592 | 494.9 | 30.056 | 0.48 | 0.79 |
| 1631 | 507.2 | 29.966 | 0.47 | 0.52 |
| 1671 | 544.5 | 31.717 | 0.30 | 0.90 |
| 1711 | 599.7 | 33.660 | 0.07 | 3.26 |
| 1751 | 615.6 | 35.551 | -0.01 | 10.47 |
| 1791 | 643.6 | 35.989 | 0.00 | 12.09 |
| 1830 | 665.8 | 36.142 | 0.00 | 11.67 |
| 1870 | 699.4 | 39.036 | 0.00 | 14.61 |

Another run, with the order's mean over the atoms, and the least move among the elements:

| T (K) | Enthalpy (meV/atom) | V (Å³/atom) | Mean order | Move |
| --- | --- | --- | --- | --- |
| 120 | 0.0 | 23.978 | 0.98 | 0.00 |
| 160 | 9.7 | 24.081 | 0.98 | 0.00 |
| 199 | 20.4 | 24.180 | 0.97 | 0.00 |
| 239 | 28.7 | 24.140 | 0.97 | 0.00 |
| 279 | 39.5 | 24.253 | 0.96 | 0.00 |
| 319 | 52.8 | 24.450 | 0.95 | 0.00 |
| 358 | 66.7 | 24.401 | 0.94 | 0.00 |
| 398 | 74.3 | 24.598 | 0.94 | 0.00 |
| 438 | 85.3 | 24.667 | 0.93 | 0.00 |
| 478 | 95.9 | 24.765 | 0.93 | 0.00 |
| 518 | 110.9 | 24.790 | 0.92 | 0.00 |
| 557 | 120.5 | 25.002 | 0.92 | 0.00 |
| 597 | 123.3 | 25.093 | 0.92 | 0.00 |
| 637 | 142.0 | 25.360 | 0.90 | 0.00 |
| 677 | 147.8 | 25.607 | 0.90 | 0.00 |
| 716 | 161.1 | 25.247 | 0.90 | 0.00 |
| 756 | 170.2 | 25.264 | 0.89 | 0.00 |
| 796 | 184.6 | 25.666 | 0.88 | 0.00 |
| 836 | 194.8 | 25.775 | 0.88 | 0.00 |
| 876 | 204.2 | 25.837 | 0.87 | 0.00 |
| 915 | 217.8 | 25.753 | 0.86 | 0.01 |
| 955 | 225.1 | 25.944 | 0.86 | 0.00 |
| 995 | 239.8 | 25.790 | 0.85 | 0.00 |
| 1035 | 247.6 | 25.966 | 0.85 | 0.00 |
| 1074 | 262.1 | 26.019 | 0.84 | 0.00 |
| 1114 | 275.4 | 26.627 | 0.82 | 0.01 |
| 1154 | 285.2 | 26.650 | 0.82 | 0.01 |
| 1194 | 301.9 | 26.834 | 0.81 | 0.01 |
| 1234 | 319.3 | 27.359 | 0.79 | 0.01 |
| 1273 | 318.8 | 27.265 | 0.79 | 0.01 |
| 1313 | 340.2 | 27.471 | 0.77 | 0.02 |
| 1353 | 360.5 | 26.851 | 0.77 | 0.01 |
| 1393 | 365.0 | 26.959 | 0.78 | 0.03 |
| 1433 | 366.6 | 27.239 | 0.75 | 0.02 |
| 1472 | 394.9 | 28.233 | 0.72 | 0.03 |
| 1512 | 408.7 | 28.346 | 0.71 | 0.02 |
| 1552 | 398.2 | 27.666 | 0.74 | 0.03 |
| 1592 | 407.5 | 27.612 | 0.74 | 0.02 |
| 1631 | 440.8 | 28.523 | 0.68 | 0.04 |
| 1671 | 472.9 | 29.641 | 0.60 | 0.09 |
| 1711 | 508.4 | 30.960 | 0.52 | 0.19 |
| 1751 | 574.6 | 31.922 | 0.25 | 1.40 |
| 1791 | 655.0 | 33.707 | 0.07 | 5.50 |
| 1830 | 664.0 | 35.317 | 0.01 | 10.56 |
| 1870 | 678.6 | 36.900 | 0.00 | 11.42 |
| 1910 | 693.2 | 37.248 | 0.01 | 13.03 |
| 1950 | 723.6 | 37.909 | 0.01 | 17.74 |

Read in the same way, the runs give:

| Run | Order lost (K) | Flows (K) |
| --- | --- | --- |
| 1 | 1751 | 1751 |
| 2 | 1711 | 1711 |
| 3 | 1751 | 1791 |

Over 3 independent heating runs the order was lost at 1738 ± 20 K. That error is the runs' scatter, and leaves out the potential's own. It is the standard error of the mean, or half the step between rows if that is larger.

### The crystal beside its own melt

A second copy of the box was melted, and cooled to 1230 K. That melt and the crystal were each followed there for 8 ps at zero pressure. The enthalpy is from the crystal at rest. Errors are from five blocks, and are doubled, since blocks so short are correlated.

|  | Enthalpy (meV/atom) | V (Å³/atom) |
| --- | --- | --- |
| Crystal | 350.1 ± 7.1 | 26.901 ± 0.416 |
| Melt | 494.7 ± 7.0 | 34.736 ± 1.241 |

So the heat of melting at that temperature is 494.7 − 350.1 = 145 ± 10 meV per atom, and the volume changes by 34.736/26.901 − 1 = 29%. A melt that is thick at that temperature may not have had time to settle, which those errors leave out.

A surface takes away the barrier to melting, so such a melt was stacked on a slab of the crystal 36.5 Å thick, cut across the a axis where that leaves the least dipole. That gave 720 atoms, 60.8 Å long, with two interfaces of 351 Å². Copies settled for 4 ps at each temperature and then ran for 40 ps at zero pressure. Melting takes up heat and freezing gives it out, so the enthalpy shows which side grows. The table has it in meV per atom, from the mean of each run's first three values.

| Time (ps) | 980 K | 1100 K | 1230 K | 1350 K | 1470 K | 1590 K |
| --- | --- | --- | --- | --- | --- | --- |
| 1 | 2.7 | -2.8 | -1.5 | -6.5 | -0.5 | -14.9 |
| 3 | -0.9 | 0.8 | 5.5 | -1.7 | -6.0 | 4.7 |
| 5 | -1.7 | 2.0 | -4.0 | 8.2 | 6.5 | 10.2 |
| 7 | -1.2 | 1.9 | -4.3 | 5.5 | 9.4 | 28.3 |
| 9 | -3.9 | 7.1 | -6.0 | 15.2 | 13.0 | 34.3 |
| 11 | -7.1 | -9.0 | -1.4 | 11.8 | 10.4 | 55.3 |
| 13 | -3.9 | -8.6 | -4.7 | 8.1 | 17.3 | 51.7 |
| 15 | -12.1 | -3.9 | -13.3 | 6.5 | 21.9 | 48.2 |
| 17 | -11.7 | -1.5 | -11.9 | 11.1 | 25.3 | 64.4 |
| 19 | -4.0 | -3.7 | -8.7 | 14.2 | 27.7 | 64.6 |
| 21 | -7.3 | -2.1 | -6.1 | 11.6 | 27.2 | 74.7 |
| 23 | -4.9 | -7.7 | -1.8 | 15.2 | 42.5 | 71.2 |
| 25 | -3.9 | -11.1 | 2.7 | 13.7 | 60.0 | 70.1 |
| 27 | -10.9 | -12.0 | -4.3 | 21.5 | 59.2 | 80.2 |
| 29 | -14.2 | -3.2 | -3.4 | 19.3 | 67.2 | 81.4 |
| 31 | -14.7 | -6.4 | -12.9 | 25.4 | 73.0 | 85.9 |
| 33 | -3.7 | -9.7 | -12.4 | 32.8 | 76.7 | 73.8 |
| 35 | -5.5 | 2.1 | -8.0 | 26.9 | 85.0 | 81.1 |
| 37 | -4.3 | -6.3 | -4.4 | 31.4 | 77.5 | 74.1 |
| 39 | 0.3 | -7.6 | -10.0 | 38.0 | 84.0 | 67.4 |

The mean of the last three values, over the heat of melting of 145 meV per atom, is the run's rise, which is about the share of the box that melted between those times. It misses what melted sooner, so it can be small in a hot run whose slab has gone. Its error is from the scatter between successive values, taken 1.6 times since they are correlated. The table also gives the share of each element's atoms in the slab that ended within 1.5 Å of where they began, and the share of the melt's atoms within 0.7 Å of the crystal's lattice, carried on beyond its faces, at the start and at the end. A run melts if its rise is over 6% and over twice its error. If instead no element kept 30% of its places, its slab counts as gone, by melting while it settled, provided that a colder run melted. Otherwise it has only left its places, as sliding would do too. It grows if half the melt ends on the lattice, or if the enthalpy fell by 6% and the share on the lattice rose by 10 points, since a cold melt also gives out heat by relaxing.

| T (K) | Rise (%) | Cl kept (%) | K kept (%) | V kept (%) | Rb kept (%) | Tl kept (%) | Melt on the lattice (%) | Verdict |
| --- | --- | --- | --- | --- | --- | --- | --- | --- |
| 980 | -2 ± 3 | 96 | 88 | 94 | 88 | 88 | 1 to 5 | steady |
| 1100 | -3 ± 4 | 90 | 78 | 92 | 69 | 72 | 3 to 3 | steady |
| 1230 | -5 ± 3 | 81 | 62 | 81 | 66 | 69 | 3 to 2 | steady |
| 1350 | 22 ± 3 | 55 | 38 | 58 | 31 | 38 | 2 to 0 | melts |
| 1470 | 57 ± 4 | 3 | 0 | 4 | 0 | 0 | 0 to 3 | melts |
| 1590 | 51 ± 6 | 0 | 0 | 0 | 0 | 0 | 3 to 2 | melts |

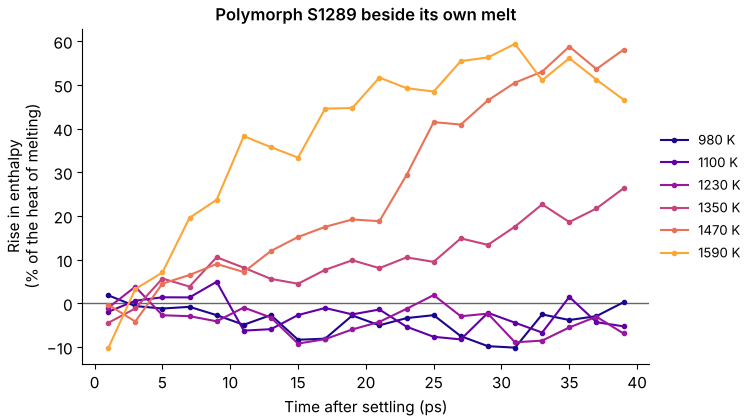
The enthalpy of a box of polymorph S1289 and its melt against time, at 6 temperatures, from each run's start and as a share of the heat of melting. A rising line is melting, and a falling one is growth or a relaxing melt. A level line is a slab that neither melts nor grows, or one that has already gone.

Beside its own melt it melted from 1350 K, and at 1230 K did not clearly melt in 40 ps. It was never seen to grow, so the melting point may be well below 1350 K, and below runs in which the slab stood. A complex crystal grows far more slowly than it melts, and a slab this thin can melt a little below the bulk. This is melting to a liquid of the same composition, and a real sample may first split into other compounds, which takes longer than any of these runs.

### Runs at fixed temperatures

Independent runs began from the crystal at rest. Each settled for 10 ps and was measured for 20 ps at zero pressure, and then ran for 20 ps in its mean cell with a weak thermostat, so that the vibrations are undisturbed. The temperatures were chosen from the runs above. The enthalpy is measured from the crystal at rest, and errors are from five blocks.

| T set (K) | T found (K) | Enthalpy (meV/atom) | V (Å³/atom) | a (Å) | b (Å) | c (Å) | α (°) | β (°) | γ (°) |
| --- | --- | --- | --- | --- | --- | --- | --- | --- | --- |
| 300 | 302 | 79.8 ± 0.7 | 24.457 ± 0.033 | 9.593 ± 0.017 | 11.366 ± 0.006 | 15.121 ± 0.023 | 75.61 ± 0.07 | 84.18 ± 0.12 | 66.78 ± 0.16 |
| 550 | 558 | 148.5 ± 1.7 | 24.885 ± 0.075 | 9.647 ± 0.018 | 11.402 ± 0.015 | 15.252 ± 0.046 | 75.56 ± 0.22 | 84.20 ± 0.21 | 66.80 ± 0.05 |
| 775 | 770 | 209.7 ± 1.9 | 25.594 ± 0.047 | 9.750 ± 0.012 | 11.439 ± 0.012 | 15.422 ± 0.020 | 75.78 ± 0.16 | 84.45 ± 0.24 | 67.10 ± 0.13 |
| 1000 | 1020 | 284.9 ± 1.3 | 26.445 ± 0.078 | 9.877 ± 0.032 | 11.590 ± 0.017 | 15.576 ± 0.031 | 75.96 ± 0.35 | 84.54 ± 0.23 | 66.57 ± 0.11 |
| 1250 | 1259 | 357.7 ± 4.1 | 27.054 ± 0.099 | 9.887 ± 0.026 | 11.724 ± 0.040 | 15.653 ± 0.069 | 75.70 ± 0.44 | 84.56 ± 0.14 | 67.46 ± 0.28 |

A run that is still changing shows a drift. These are successive tenths of each measured stretch, as the enthalpy in meV per atom and V in Å³ per atom.

| Tenth | 300 K | 550 K | 775 K | 1000 K | 1250 K |
| --- | --- | --- | --- | --- | --- |
| 1 | 77.6, 24.463 | 138.0, 24.678 | 202.5, 25.604 | 285.5, 26.387 | 352.6, 26.845 |
| 2 | 80.7, 24.566 | 146.1, 24.640 | 202.0, 25.338 | 284.5, 26.180 | 347.9, 27.074 |
| 3 | 76.8, 24.425 | 148.3, 24.726 | 214.2, 25.503 | 288.0, 26.312 | 357.6, 26.560 |
| 4 | 77.9, 24.373 | 150.0, 24.795 | 211.4, 25.735 | 284.7, 26.892 | 350.0, 26.872 |
| 5 | 81.2, 24.514 | 147.5, 25.096 | 213.1, 25.641 | 283.3, 26.431 | 340.5, 27.335 |
| 6 | 79.5, 24.471 | 152.8, 25.021 | 210.1, 25.633 | 278.0, 26.093 | 358.7, 27.197 |
| 7 | 79.1, 24.603 | 152.5, 24.955 | 206.3, 25.535 | 282.1, 26.445 | 369.3, 26.817 |
| 8 | 83.1, 24.443 | 152.6, 25.038 | 213.9, 25.930 | 294.9, 26.431 | 369.7, 27.590 |
| 9 | 81.2, 24.315 | 146.6, 24.826 | 218.4, 25.728 | 280.4, 26.437 | 362.9, 27.041 |
| 10 | 81.3, 24.397 | 150.4, 25.074 | 205.5, 25.291 | 287.2, 26.840 | 367.5, 27.207 |

Straight lines were put through the runs at 300, 550, 775, 1000 and 1250 K. They take the two coldest runs, and further ones for as long as the framework stands, no element diffuses and the relaxed frame stays within 3 meV per atom of the coldest's (below). A line's slope is Σ (T − T̄) y / Σ (T − T̄)², where T is the temperature found and Σ (T − T̄)² = 564893 K². With y = ln V, the volume's expansion is 62.348/564893 = 110 ± 7 × 10⁻⁶/K. The same for a, b and c gives 35 ± 5, 33 ± 6 and 38 ± 4 × 10⁻⁶/K. With y the enthalpy in meV, the heat capacity is 164532/564893 = 0.2913 meV/K per atom, or 3.38 ± 0.05 k. The errors are from the blocks' errors, or from the points' scatter about the line where that is larger. These are means over that range with classical nuclei, and a classical harmonic crystal has exactly 3 k.

### Whether it survives

The last frame of each run was relaxed at 0 K, cell and all. A crystal that only vibrated returns to its starting energy, one that gathered defects ends above it, and an end below it is a lower structure or distortion that this box can hold. The framework counts as standing if the order's mean over the atoms is over 0.2 and some element's is over 0.3.

| T (K) | Cl order | K order | V order | Rb order | Tl order | Mean order | Relaxed energy (meV/atom) | Relaxed V (Å³/atom) | Atoms off their sites |
| --- | --- | --- | --- | --- | --- | --- | --- | --- | --- |
| 300 | 0.95 | 0.96 | 0.98 | 0.96 | 0.95 | 0.95 | 0.0 | 23.786 | 0 |
| 550 | 0.90 | 0.93 | 0.95 | 0.93 | 0.90 | 0.91 | 0.0 | 23.786 | 0 |
| 775 | 0.85 | 0.88 | 0.93 | 0.90 | 0.88 | 0.88 | 0.0 | 23.783 | 0 |
| 1000 | 0.81 | 0.84 | 0.91 | 0.86 | 0.85 | 0.84 | 0.0 | 23.781 | 0 |
| 1250 | 0.75 | 0.80 | 0.88 | 0.83 | 0.80 | 0.79 | 0.0 | 23.783 | 0 |

The framework stood for 50 ps at 300, 550, 775, 1000 and 1250 K. Relaxed at 0 K, the last frame from 300, 550, 775, 1000 and 1250 K returned to the starting structure. No element's own diffusion was resolved while the framework stood.

### Thermal motion

The atoms' paths were followed over the last 40 ps of each run.

The mean squared displacement of Cl, in Å²:

| Time (ps) | 300 K | 550 K | 775 K | 1000 K | 1250 K |
| --- | --- | --- | --- | --- | --- |
| 0.05 | 0.042 | 0.080 | 0.113 | 0.146 | 0.182 |
| 0.10 | 0.085 | 0.163 | 0.239 | 0.323 | 0.410 |
| 0.15 | 0.088 | 0.171 | 0.258 | 0.365 | 0.477 |
| 0.26 | 0.090 | 0.174 | 0.273 | 0.386 | 0.511 |
| 0.46 | 0.086 | 0.173 | 0.281 | 0.405 | 0.544 |
| 0.77 | 0.079 | 0.158 | 0.247 | 0.372 | 0.514 |
| 1.33 | 0.079 | 0.153 | 0.242 | 0.344 | 0.462 |
| 2.29 | 0.079 | 0.159 | 0.248 | 0.365 | 0.493 |
| 3.98 | 0.082 | 0.151 | 0.248 | 0.354 | 0.485 |
| 6.02 | 0.078 | 0.154 | 0.258 | 0.366 | 0.490 |
| 8.01 | 0.080 | 0.159 | 0.251 | 0.364 | 0.480 |
| 10.00 | 0.078 | 0.156 | 0.251 | 0.358 | 0.491 |
| 11.98 | 0.079 | 0.161 | 0.243 | 0.350 | 0.500 |
| 13.97 | 0.080 | 0.160 | 0.247 | 0.360 | 0.509 |
| 16.01 | 0.077 | 0.157 | 0.250 | 0.339 | 0.494 |

The mean squared displacement of K, in Å²:

| Time (ps) | 300 K | 550 K | 775 K | 1000 K | 1250 K |
| --- | --- | --- | --- | --- | --- |
| 0.05 | 0.045 | 0.080 | 0.116 | 0.151 | 0.190 |
| 0.10 | 0.134 | 0.239 | 0.354 | 0.468 | 0.590 |
| 0.15 | 0.195 | 0.350 | 0.540 | 0.730 | 0.934 |
| 0.26 | 0.170 | 0.321 | 0.552 | 0.797 | 1.077 |
| 0.46 | 0.128 | 0.249 | 0.426 | 0.624 | 0.853 |
| 0.77 | 0.132 | 0.262 | 0.438 | 0.650 | 0.888 |
| 1.33 | 0.126 | 0.249 | 0.435 | 0.628 | 0.836 |
| 2.29 | 0.134 | 0.259 | 0.435 | 0.630 | 0.849 |
| 3.98 | 0.134 | 0.253 | 0.434 | 0.636 | 0.834 |
| 6.02 | 0.132 | 0.251 | 0.421 | 0.638 | 0.899 |
| 8.01 | 0.138 | 0.270 | 0.426 | 0.625 | 0.828 |
| 10.00 | 0.126 | 0.262 | 0.412 | 0.614 | 0.762 |
| 11.98 | 0.135 | 0.246 | 0.447 | 0.644 | 0.857 |
| 13.97 | 0.138 | 0.252 | 0.420 | 0.659 | 0.835 |
| 16.01 | 0.146 | 0.287 | 0.400 | 0.651 | 0.901 |

The mean squared displacement of V, in Å²:

| Time (ps) | 300 K | 550 K | 775 K | 1000 K | 1250 K |
| --- | --- | --- | --- | --- | --- |
| 0.05 | 0.027 | 0.051 | 0.073 | 0.096 | 0.119 |
| 0.10 | 0.050 | 0.096 | 0.142 | 0.194 | 0.252 |
| 0.15 | 0.067 | 0.126 | 0.184 | 0.251 | 0.327 |
| 0.26 | 0.066 | 0.128 | 0.201 | 0.286 | 0.381 |
| 0.46 | 0.066 | 0.132 | 0.214 | 0.309 | 0.421 |
| 0.77 | 0.058 | 0.116 | 0.180 | 0.268 | 0.379 |
| 1.33 | 0.059 | 0.113 | 0.178 | 0.248 | 0.333 |
| 2.29 | 0.058 | 0.116 | 0.180 | 0.261 | 0.355 |
| 3.98 | 0.060 | 0.110 | 0.180 | 0.253 | 0.354 |
| 6.02 | 0.058 | 0.111 | 0.188 | 0.269 | 0.361 |
| 8.01 | 0.058 | 0.114 | 0.182 | 0.265 | 0.357 |
| 10.00 | 0.059 | 0.113 | 0.183 | 0.253 | 0.356 |
| 11.98 | 0.056 | 0.117 | 0.185 | 0.258 | 0.360 |
| 13.97 | 0.058 | 0.117 | 0.176 | 0.254 | 0.366 |
| 16.01 | 0.056 | 0.114 | 0.191 | 0.250 | 0.372 |

The mean squared displacement of Rb, in Å²:

| Time (ps) | 300 K | 550 K | 775 K | 1000 K | 1250 K |
| --- | --- | --- | --- | --- | --- |
| 0.05 | 0.023 | 0.040 | 0.057 | 0.074 | 0.091 |
| 0.10 | 0.077 | 0.135 | 0.195 | 0.255 | 0.312 |
| 0.15 | 0.134 | 0.239 | 0.351 | 0.468 | 0.573 |
| 0.26 | 0.182 | 0.337 | 0.531 | 0.751 | 0.934 |
| 0.46 | 0.092 | 0.193 | 0.355 | 0.585 | 0.793 |
| 0.77 | 0.128 | 0.246 | 0.391 | 0.566 | 0.743 |
| 1.33 | 0.117 | 0.230 | 0.369 | 0.520 | 0.674 |
| 2.29 | 0.114 | 0.220 | 0.366 | 0.554 | 0.724 |
| 3.98 | 0.118 | 0.206 | 0.357 | 0.561 | 0.673 |
| 6.02 | 0.111 | 0.209 | 0.363 | 0.541 | 0.730 |
| 8.01 | 0.118 | 0.223 | 0.355 | 0.555 | 0.687 |
| 10.00 | 0.108 | 0.212 | 0.374 | 0.499 | 0.676 |
| 11.98 | 0.109 | 0.228 | 0.377 | 0.537 | 0.725 |
| 13.97 | 0.111 | 0.213 | 0.332 | 0.541 | 0.746 |
| 16.01 | 0.115 | 0.227 | 0.332 | 0.491 | 0.729 |

The mean squared displacement of Tl, in Å²:

| Time (ps) | 300 K | 550 K | 775 K | 1000 K | 1250 K |
| --- | --- | --- | --- | --- | --- |
| 0.05 | 0.010 | 0.018 | 0.026 | 0.032 | 0.041 |
| 0.10 | 0.038 | 0.067 | 0.099 | 0.120 | 0.152 |
| 0.15 | 0.079 | 0.138 | 0.206 | 0.251 | 0.317 |
| 0.26 | 0.173 | 0.307 | 0.464 | 0.573 | 0.728 |
| 0.46 | 0.265 | 0.491 | 0.806 | 1.047 | 1.364 |
| 0.77 | 0.119 | 0.258 | 0.519 | 0.826 | 1.122 |
| 1.33 | 0.166 | 0.291 | 0.450 | 0.540 | 0.760 |
| 2.29 | 0.140 | 0.279 | 0.457 | 0.669 | 0.911 |
| 3.98 | 0.168 | 0.269 | 0.472 | 0.664 | 0.896 |
| 6.02 | 0.146 | 0.270 | 0.561 | 0.709 | 0.923 |
| 8.01 | 0.160 | 0.272 | 0.466 | 0.616 | 0.884 |
| 10.00 | 0.142 | 0.288 | 0.505 | 0.712 | 0.924 |
| 11.98 | 0.146 | 0.281 | 0.500 | 0.662 | 0.921 |
| 13.97 | 0.151 | 0.320 | 0.495 | 0.615 | 0.933 |
| 16.01 | 0.168 | 0.286 | 0.455 | 0.682 | 0.940 |

U is the variance of an atom's position along one direction, for the atoms that kept to one site, with their mean position over each picosecond within 1 Å of it, and B = 8π²U is the thermal factor that diffraction would measure. Their errors are from the scatter among copies of one site, and from how far the run was off its temperature, and are doubled, since the copies don't move independently. The counts and the furthest move compare an atom's mean position in the last picosecond with that in the first, so they leave out vibration and fast turning. D is a sixth of the slope of the mean squared displacement, between a tenth and four tenths of the run. It is resolved if it's over three times its error, from resampling the atoms, and ten atoms went beyond 2 Å, or if it's over twice its error and five went beyond 6 Å. The element then diffuses if two went beyond 6 Å, and otherwise D is an upper limit. Short of that, it changes place if any atom went beyond 2 Å, and strays if over a quarter of its atoms didn't keep to one site. Otherwise it vibrates, off its site if half its atoms ended over 0.5 Å from any.

| T (K) | Element | Atoms | Kept one site | Median from a site (Å) | U (Å²) | B (Å²) | Over 2 Å | Over 6 Å | Furthest (Å) | D (cm²/s) | Verdict |
| --- | --- | --- | --- | --- | --- | --- | --- | --- | --- | --- | --- |
| 300 | Cl | 144 | 144 | 0.03 | 0.0132 ± 0.0002 | 1.04 ± 0.02 | 0 | 0 | 0.1 | not resolved | vibrates |
| 300 | K | 16 | 16 | 0.04 | 0.0225 ± 0.0007 | 1.78 ± 0.05 | 0 | 0 | 0.1 | not resolved | vibrates |
| 300 | V | 48 | 48 | 0.02 | 0.0096 ± 0.0002 | 0.76 ± 0.02 | 0 | 0 | 0.1 | not resolved | vibrates |
| 300 | Rb | 16 | 16 | 0.04 | 0.0190 ± 0.0007 | 1.50 ± 0.06 | 0 | 0 | 0.1 | not resolved | vibrates |
| 300 | Tl | 16 | 16 | 0.04 | 0.0251 ± 0.0012 | 1.98 ± 0.09 | 0 | 0 | 0.1 | not resolved | vibrates |
| 550 | Cl | 144 | 144 | 0.05 | 0.0261 ± 0.0007 | 2.06 ± 0.06 | 0 | 0 | 0.2 | not resolved | vibrates |
| 550 | K | 16 | 16 | 0.05 | 0.0430 ± 0.0018 | 3.39 ± 0.15 | 0 | 0 | 0.1 | not resolved | vibrates |
| 550 | V | 48 | 48 | 0.03 | 0.0190 ± 0.0006 | 1.50 ± 0.05 | 0 | 0 | 0.1 | not resolved | vibrates |
| 550 | Rb | 16 | 16 | 0.06 | 0.0363 ± 0.0013 | 2.86 ± 0.11 | 0 | 0 | 0.1 | not resolved | vibrates |
| 550 | Tl | 16 | 16 | 0.07 | 0.0476 ± 0.0024 | 3.76 ± 0.19 | 0 | 0 | 0.2 | not resolved | vibrates |
| 775 | Cl | 144 | 144 | 0.08 | 0.0411 ± 0.0006 | 3.25 ± 0.05 | 0 | 0 | 0.2 | not resolved | vibrates |
| 775 | K | 16 | 16 | 0.10 | 0.0720 ± 0.0022 | 5.69 ± 0.17 | 0 | 0 | 0.3 | not resolved | vibrates |
| 775 | V | 48 | 48 | 0.06 | 0.0299 ± 0.0006 | 2.36 ± 0.04 | 0 | 0 | 0.2 | not resolved | vibrates |
| 775 | Rb | 16 | 16 | 0.08 | 0.0595 ± 0.0015 | 4.70 ± 0.12 | 0 | 0 | 0.2 | not resolved | vibrates |
| 775 | Tl | 16 | 16 | 0.12 | 0.0802 ± 0.0048 | 6.33 ± 0.38 | 0 | 0 | 0.3 | not resolved | vibrates |
| 1000 | Cl | 144 | 144 | 0.10 | 0.0596 ± 0.0024 | 4.71 ± 0.19 | 0 | 0 | 0.3 | not resolved | vibrates |
| 1000 | K | 16 | 16 | 0.12 | 0.1051 ± 0.0055 | 8.29 ± 0.43 | 0 | 0 | 0.3 | not resolved | vibrates |
| 1000 | V | 48 | 48 | 0.07 | 0.0432 ± 0.0018 | 3.41 ± 0.14 | 0 | 0 | 0.2 | not resolved | vibrates |
| 1000 | Rb | 16 | 16 | 0.09 | 0.0890 ± 0.0044 | 7.02 ± 0.35 | 0 | 0 | 0.3 | not resolved | vibrates |
| 1000 | Tl | 16 | 16 | 0.15 | 0.1113 ± 0.0082 | 8.79 ± 0.65 | 0 | 0 | 0.5 | not resolved | vibrates |
| 1250 | Cl | 144 | 144 | 0.13 | 0.0810 ± 0.0013 | 6.39 ± 0.11 | 0 | 0 | 0.5 | not resolved | vibrates |
| 1250 | K | 16 | 16 | 0.14 | 0.1433 ± 0.0044 | 11.31 ± 0.35 | 0 | 0 | 0.5 | not resolved | vibrates |
| 1250 | V | 48 | 48 | 0.10 | 0.0592 ± 0.0012 | 4.67 ± 0.10 | 0 | 0 | 0.5 | not resolved | vibrates |
| 1250 | Rb | 16 | 16 | 0.13 | 0.1177 ± 0.0032 | 9.30 ± 0.25 | 0 | 0 | 0.4 | not resolved | vibrates |
| 1250 | Tl | 16 | 16 | 0.16 | 0.1491 ± 0.0089 | 11.77 ± 0.70 | 0 | 0 | 0.6 | not resolved | vibrates |

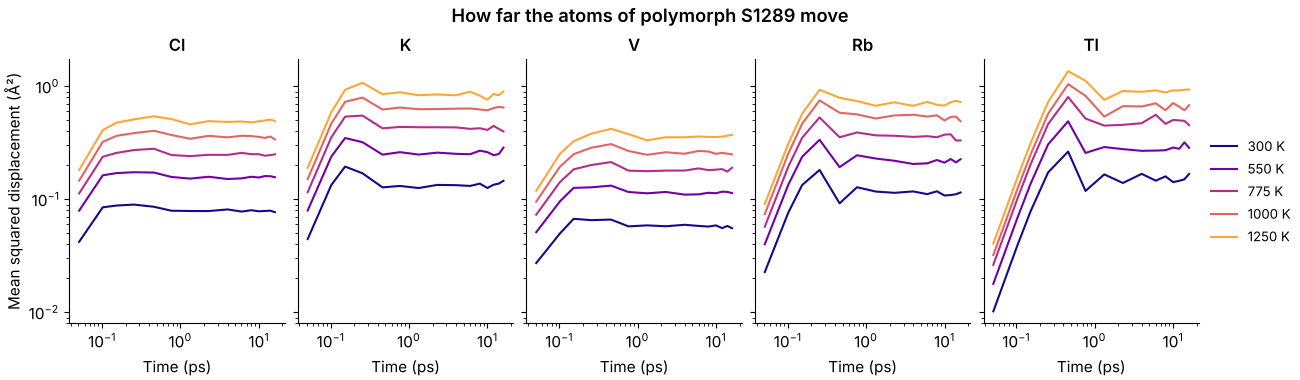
Each element's mean squared displacement against time in polymorph S1289, with no defects put in. A level line is bounded motion, such as vibration or a group's turning, and one that keeps rising is hopping, diffusion or the sliding of layers or chains.

### Radial distributions

g(r) is the density of one element's atoms at a distance r from another's, over their mean density. It was gathered in the mean cell in steps of 0.05 Å, and is printed in steps of 0.1 Å from the first that isn't empty.

At 300 K:

| r (Å) | Cl–Cl | Cl–K | Cl–V | Cl–Rb | Cl–Tl | K–K | K–V | K–Rb | K–Tl | V–V | V–Rb | V–Tl | Rb–Rb | Rb–Tl | Tl–Tl |
| --- | --- | --- | --- | --- | --- | --- | --- | --- | --- | --- | --- | --- | --- | --- | --- |
| 2.25 | 0 | 0 | 0.05 | 0 | 0 | 0 | 0 | 0 | 0 | 0 | 0 | 0 | 0 | 0 | 0 |
| 2.35 | 0 | 0 | 2.58 | 0 | 0 | 0 | 0 | 0 | 0 | 0 | 0 | 0 | 0 | 0 | 0 |
| 2.45 | 0 | 0 | 11.54 | 0 | 0 | 0 | 0 | 0 | 0 | 0 | 0 | 0 | 0 | 0 | 0 |
| 2.55 | 0 | 0 | 11.68 | 0 | 0 | 0 | 0 | 0 | 0 | 0 | 0 | 0 | 0 | 0 | 0 |
| 2.65 | 0 | 0 | 4.16 | 0 | 0 | 0 | 0 | 0 | 0 | 0 | 0 | 0 | 0 | 0 | 0 |
| 2.75 | 0 | 0.02 | 0.67 | 0 | 0.04 | 0 | 0 | 0 | 0 | 0 | 0 | 0 | 0 | 0 | 0 |
| 2.85 | 0 | 0.36 | 0.08 | 0.03 | 0.41 | 0 | 0 | 0 | 0 | 0 | 0 | 0 | 0 | 0 | 0 |
| 2.95 | 0 | 1.74 | 0 | 0.40 | 1.46 | 0 | 0 | 0 | 0 | 0 | 0 | 0 | 0 | 0 | 0 |
| 3.05 | 0.01 | 3.78 | 0 | 2.14 | 3.00 | 0 | 0 | 0 | 0 | 0 | 0 | 0 | 0 | 0 | 0 |
| 3.15 | 0.15 | 5.52 | 0 | 4.53 | 4.47 | 0 | 0 | 0 | 0.04 | 0 | 0 | 0 | 0 | 0 | 0 |
| 3.25 | 0.78 | 4.82 | 0 | 5.96 | 4.72 | 0 | 0 | 0 | 0 | 0 | 0 | 0 | 0 | 0 | 0 |
| 3.35 | 1.97 | 3.98 | 0 | 5.17 | 4.12 | 0 | 0 | 0.13 | 0.03 | 0.01 | 0 | 0 | 0.13 | 0.10 | 0.20 |
| 3.45 | 3.46 | 2.50 | 0 | 3.27 | 3.04 | 0 | 0 | 0.19 | 0.71 | 0.31 | 0 | 0 | 0.44 | 0.34 | 0.75 |
| 3.55 | 4.29 | 1.48 | 0 | 1.86 | 1.93 | 0.58 | 0 | 1.03 | 1.35 | 2.16 | 0 | 0 | 0.95 | 1.47 | 1.65 |
| 3.65 | 4.13 | 0.81 | 0 | 1.10 | 1.08 | 1.01 | 0.05 | 2.18 | 3.07 | 6.35 | 0.01 | 0.01 | 2.12 | 2.62 | 1.56 |
| 3.75 | 3.30 | 0.59 | 0 | 0.71 | 0.70 | 2.54 | 0.23 | 3.41 | 4.13 | 10.13 | 0.16 | 0.11 | 2.33 | 3.41 | 2.49 |
| 3.85 | 2.40 | 0.48 | 0.01 | 0.45 | 0.55 | 2.37 | 0.29 | 4.05 | 2.86 | 6.51 | 0.50 | 0.24 | 2.21 | 3.17 | 1.81 |
| 3.95 | 1.41 | 0.41 | 0.02 | 0.29 | 0.43 | 1.72 | 0.99 | 2.11 | 2.22 | 1.95 | 0.83 | 0.74 | 1.39 | 2.44 | 1.24 |
| 4.05 | 0.75 | 0.20 | 0.13 | 0.17 | 0.25 | 1.28 | 1.35 | 1.39 | 0.71 | 0.23 | 1.50 | 1.43 | 0.59 | 1.03 | 0.55 |
| 4.15 | 0.39 | 0.14 | 0.36 | 0.06 | 0.11 | 0.22 | 2.36 | 0.44 | 0.24 | 0.02 | 1.89 | 2.39 | 0.09 | 0.39 | 0.09 |
| 4.25 | 0.32 | 0.07 | 0.73 | 0.01 | 0.06 | 0.17 | 3.61 | 0.08 | 0.04 | 0 | 2.65 | 3.56 | 0.04 | 0.17 | 0.04 |
| 4.35 | 0.40 | 0.02 | 1.27 | 0 | 0.03 | 0.08 | 4.85 | 0.02 | 0.02 | 0 | 4.07 | 4.51 | 0 | 0.08 | 0.08 |
| 4.45 | 0.51 | 0 | 2.01 | 0.01 | 0.01 | 0.04 | 5.22 | 0.11 | 0.15 | 0 | 4.88 | 4.74 | 0 | 0.26 | 0.04 |
| 4.55 | 0.55 | 0.01 | 2.32 | 0.01 | 0.02 | 0.25 | 3.50 | 0.50 | 0.13 | 0 | 4.57 | 3.58 | 0 | 0.36 | 0.40 |
| 4.65 | 0.52 | 0.08 | 1.73 | 0.07 | 0.09 | 0.59 | 2.04 | 0.91 | 0.43 | 0 | 2.69 | 2.38 | 0 | 0.98 | 0.52 |
| 4.75 | 0.40 | 0.23 | 1.05 | 0.21 | 0.27 | 0.93 | 0.75 | 2.08 | 0.87 | 0 | 1.05 | 1.01 | 0 | 1.38 | 0.66 |
| 4.85 | 0.49 | 0.55 | 0.62 | 0.51 | 0.56 | 1.27 | 0.24 | 2.15 | 1.11 | 0 | 0.25 | 0.37 | 0 | 1.76 | 1.20 |
| 4.95 | 0.85 | 1.02 | 0.36 | 0.95 | 1.01 | 1.31 | 0.03 | 2.20 | 1.14 | 0 | 0.10 | 0.14 | 0 | 2.34 | 0.97 |
| 5.05 | 0.89 | 1.42 | 0.22 | 1.40 | 1.49 | 1.08 | 0.01 | 1.86 | 0.96 | 0 | 0.02 | 0.05 | 0.06 | 2.09 | 0.96 |
| 5.15 | 0.46 | 1.68 | 0.15 | 1.71 | 1.66 | 0.65 | 0.04 | 1.53 | 1.06 | 0 | 0.03 | 0.06 | 0.08 | 1.49 | 0.70 |
| 5.25 | 0.15 | 1.51 | 0.23 | 1.65 | 1.42 | 0.68 | 0.21 | 1.04 | 0.81 | 0 | 0.13 | 0.12 | 0.49 | 0.95 | 0.49 |
| 5.35 | 0.03 | 1.40 | 0.41 | 1.41 | 1.23 | 0.80 | 0.59 | 0.91 | 1.25 | 0 | 0.63 | 0.42 | 1.20 | 0.69 | 0.44 |
| 5.45 | 0.05 | 0.99 | 0.69 | 1.04 | 0.98 | 1.05 | 1.36 | 1.01 | 1.81 | 0 | 1.31 | 1.02 | 1.73 | 0.92 | 0.95 |
| 5.55 | 0.15 | 0.72 | 1.08 | 0.68 | 0.70 | 0.73 | 1.96 | 1.03 | 1.73 | 0 | 2.08 | 1.76 | 2.08 | 1.10 | 1.11 |
| 5.65 | 0.39 | 0.60 | 1.60 | 0.55 | 0.55 | 0.61 | 2.24 | 0.75 | 1.61 | 0 | 2.77 | 2.41 | 1.87 | 0.90 | 0.98 |
| 5.75 | 0.70 | 0.54 | 1.84 | 0.63 | 0.57 | 0.59 | 2.38 | 0.51 | 1.28 | 0 | 2.68 | 2.41 | 1.11 | 0.76 | 0.92 |
| 5.85 | 1.14 | 0.72 | 2.14 | 0.74 | 0.77 | 0.61 | 2.22 | 0.49 | 1.03 | 0 | 2.20 | 2.46 | 0.85 | 0.85 | 1.09 |
| 5.95 | 1.54 | 0.95 | 2.20 | 0.98 | 1.08 | 1.18 | 1.71 | 0.97 | 0.97 | 0 | 1.57 | 1.76 | 0.72 | 1.19 | 1.36 |

At 550 K:

| r (Å) | Cl–Cl | Cl–K | Cl–V | Cl–Rb | Cl–Tl | K–K | K–V | K–Rb | K–Tl | V–V | V–Rb | V–Tl | Rb–Rb | Rb–Tl | Tl–Tl |
| --- | --- | --- | --- | --- | --- | --- | --- | --- | --- | --- | --- | --- | --- | --- | --- |
| 2.15 | 0 | 0 | 0.02 | 0 | 0 | 0 | 0 | 0 | 0 | 0 | 0 | 0 | 0 | 0 | 0 |
| 2.25 | 0 | 0 | 0.43 | 0 | 0 | 0 | 0 | 0 | 0 | 0 | 0 | 0 | 0 | 0 | 0 |
| 2.35 | 0 | 0 | 3.93 | 0 | 0 | 0 | 0 | 0 | 0 | 0 | 0 | 0 | 0 | 0 | 0 |
| 2.45 | 0 | 0 | 9.93 | 0 | 0 | 0 | 0 | 0 | 0 | 0 | 0 | 0 | 0 | 0 | 0 |
| 2.55 | 0 | 0 | 9.34 | 0 | 0 | 0 | 0 | 0 | 0 | 0 | 0 | 0 | 0 | 0 | 0 |
| 2.65 | 0 | 0.03 | 5.00 | 0 | 0.04 | 0 | 0 | 0 | 0 | 0 | 0 | 0 | 0 | 0 | 0 |
| 2.75 | 0 | 0.16 | 1.81 | 0.01 | 0.26 | 0 | 0 | 0 | 0 | 0 | 0 | 0 | 0 | 0 | 0 |
| 2.85 | 0 | 0.98 | 0.44 | 0.24 | 0.84 | 0 | 0 | 0 | 0 | 0 | 0 | 0 | 0 | 0 | 0 |
| 2.95 | 0.01 | 2.18 | 0.12 | 1.11 | 1.89 | 0 | 0 | 0 | 0 | 0 | 0 | 0 | 0 | 0 | 0 |
| 3.05 | 0.08 | 3.38 | 0.03 | 2.46 | 2.97 | 0 | 0 | 0 | 0 | 0 | 0 | 0 | 0 | 0 | 0.08 |
| 3.15 | 0.39 | 4.20 | 0 | 3.90 | 3.50 | 0 | 0 | 0 | 0.04 | 0.01 | 0 | 0 | 0 | 0 | 0.08 |
| 3.25 | 1.07 | 4.10 | 0 | 4.51 | 3.95 | 0 | 0 | 0.14 | 0.18 | 0.01 | 0 | 0 | 0.07 | 0.07 | 0.21 |
| 3.35 | 2.15 | 3.50 | 0 | 4.24 | 3.47 | 0.27 | 0 | 0.27 | 0.57 | 0.16 | 0 | 0 | 0.27 | 0.34 | 0.34 |
| 3.45 | 3.13 | 2.47 | 0 | 3.42 | 2.80 | 0.26 | 0.01 | 0.57 | 0.95 | 0.79 | 0 | 0 | 0.76 | 0.79 | 0.57 |
| 3.55 | 3.69 | 2.06 | 0 | 2.21 | 2.11 | 0.90 | 0.02 | 1.65 | 1.89 | 2.68 | 0.03 | 0.02 | 1.44 | 1.20 | 2.04 |
| 3.65 | 3.67 | 1.29 | 0 | 1.66 | 1.63 | 1.14 | 0.10 | 2.15 | 2.33 | 5.82 | 0.06 | 0.05 | 1.25 | 2.19 | 1.71 |
| 3.75 | 3.00 | 0.80 | 0.01 | 0.96 | 1.05 | 1.62 | 0.31 | 2.72 | 2.56 | 7.43 | 0.14 | 0.30 | 1.56 | 2.64 | 1.78 |
| 3.85 | 2.34 | 0.67 | 0.02 | 0.59 | 0.74 | 1.74 | 0.51 | 2.23 | 2.45 | 6.13 | 0.63 | 0.49 | 1.24 | 2.87 | 1.38 |
| 3.95 | 1.64 | 0.47 | 0.08 | 0.39 | 0.51 | 1.21 | 0.74 | 2.36 | 2.02 | 3.49 | 0.78 | 0.78 | 2.05 | 2.02 | 1.07 |
| 4.05 | 1.08 | 0.31 | 0.19 | 0.26 | 0.31 | 1.25 | 1.69 | 1.58 | 1.39 | 1.12 | 1.36 | 1.39 | 0.79 | 1.76 | 0.70 |
| 4.15 | 0.70 | 0.15 | 0.46 | 0.14 | 0.20 | 0.66 | 2.26 | 0.84 | 0.68 | 0.25 | 2.10 | 2.34 | 0.62 | 0.79 | 0.48 |
| 4.25 | 0.50 | 0.12 | 0.84 | 0.07 | 0.13 | 0.63 | 3.00 | 0.63 | 0.50 | 0.05 | 2.70 | 3.17 | 0.25 | 0.42 | 0.21 |
| 4.35 | 0.45 | 0.07 | 1.27 | 0.05 | 0.08 | 0.28 | 4.00 | 0.28 | 0.14 | 0 | 3.28 | 3.62 | 0.04 | 0.26 | 0.04 |
| 4.45 | 0.46 | 0.04 | 1.69 | 0.06 | 0.07 | 0.30 | 4.04 | 0.40 | 0.33 | 0 | 4.20 | 3.87 | 0 | 0.31 | 0.42 |
| 4.55 | 0.45 | 0.07 | 1.79 | 0.07 | 0.11 | 0.40 | 3.38 | 0.71 | 0.37 | 0 | 3.72 | 3.33 | 0 | 0.75 | 0.22 |
| 4.65 | 0.45 | 0.17 | 1.59 | 0.14 | 0.21 | 0.56 | 2.58 | 0.93 | 0.51 | 0 | 2.93 | 2.63 | 0 | 0.96 | 0.31 |
| 4.75 | 0.47 | 0.35 | 1.17 | 0.35 | 0.38 | 1.01 | 1.50 | 1.56 | 0.59 | 0 | 1.76 | 1.57 | 0 | 1.16 | 1.01 |
| 4.85 | 0.60 | 0.58 | 0.79 | 0.55 | 0.58 | 0.74 | 0.86 | 1.85 | 0.81 | 0 | 0.98 | 1.05 | 0 | 1.55 | 0.77 |
| 4.95 | 0.78 | 0.89 | 0.50 | 0.80 | 0.92 | 0.81 | 0.37 | 1.89 | 0.83 | 0 | 0.39 | 0.46 | 0.06 | 1.81 | 0.96 |
| 5.05 | 0.77 | 1.20 | 0.32 | 1.21 | 1.20 | 0.86 | 0.21 | 1.54 | 0.87 | 0 | 0.18 | 0.26 | 0.09 | 1.55 | 0.83 |
| 5.15 | 0.55 | 1.34 | 0.29 | 1.31 | 1.23 | 0.94 | 0.22 | 1.47 | 1.14 | 0 | 0.15 | 0.18 | 0.31 | 1.50 | 0.74 |
| 5.25 | 0.29 | 1.33 | 0.27 | 1.52 | 1.31 | 0.94 | 0.45 | 1.18 | 1.06 | 0 | 0.33 | 0.34 | 0.44 | 1.36 | 0.77 |
| 5.35 | 0.15 | 1.29 | 0.39 | 1.30 | 1.22 | 0.64 | 0.75 | 1.16 | 1.18 | 0 | 0.73 | 0.68 | 0.72 | 1.13 | 0.69 |
| 5.45 | 0.14 | 1.09 | 0.68 | 1.15 | 1.06 | 0.92 | 1.05 | 1.05 | 1.29 | 0 | 1.38 | 1.04 | 1.38 | 0.92 | 0.61 |
| 5.55 | 0.23 | 0.99 | 1.09 | 0.87 | 0.89 | 0.84 | 1.65 | 0.95 | 1.27 | 0 | 1.81 | 1.48 | 1.57 | 0.93 | 0.74 |
| 5.65 | 0.39 | 0.74 | 1.45 | 0.78 | 0.84 | 1.05 | 1.88 | 0.78 | 1.68 | 0 | 2.23 | 1.98 | 1.61 | 0.78 | 1.21 |
| 5.75 | 0.67 | 0.75 | 1.79 | 0.73 | 0.78 | 0.94 | 2.03 | 0.78 | 1.56 | 0 | 2.25 | 2.07 | 1.47 | 1.18 | 0.96 |
| 5.85 | 0.99 | 0.85 | 2.02 | 0.86 | 0.88 | 0.82 | 2.01 | 0.96 | 1.31 | 0 | 1.90 | 1.93 | 1.02 | 1.15 | 0.93 |
| 5.95 | 1.33 | 1.07 | 1.98 | 1.04 | 1.05 | 0.99 | 1.63 | 1.10 | 1.43 | 0.01 | 1.53 | 1.66 | 0.99 | 1.48 | 1.22 |

At 775 K:

| r (Å) | Cl–Cl | Cl–K | Cl–V | Cl–Rb | Cl–Tl | K–K | K–V | K–Rb | K–Tl | V–V | V–Rb | V–Tl | Rb–Rb | Rb–Tl | Tl–Tl |
| --- | --- | --- | --- | --- | --- | --- | --- | --- | --- | --- | --- | --- | --- | --- | --- |
| 2.15 | 0 | 0 | 0.03 | 0 | 0 | 0 | 0 | 0 | 0 | 0 | 0 | 0 | 0 | 0 | 0 |
| 2.25 | 0 | 0 | 0.90 | 0 | 0 | 0 | 0 | 0 | 0 | 0 | 0 | 0 | 0 | 0 | 0 |
| 2.35 | 0 | 0 | 4.72 | 0 | 0 | 0 | 0 | 0 | 0 | 0 | 0 | 0 | 0 | 0 | 0 |
| 2.45 | 0 | 0.01 | 8.56 | 0 | 0 | 0 | 0 | 0 | 0 | 0 | 0 | 0 | 0 | 0 | 0 |
| 2.55 | 0 | 0.01 | 8.17 | 0 | 0.02 | 0 | 0 | 0 | 0 | 0 | 0 | 0 | 0 | 0 | 0 |
| 2.65 | 0 | 0.10 | 5.20 | 0.01 | 0.13 | 0 | 0 | 0 | 0 | 0 | 0 | 0 | 0 | 0 | 0 |
| 2.75 | 0 | 0.52 | 2.51 | 0.08 | 0.58 | 0 | 0 | 0 | 0 | 0 | 0 | 0 | 0 | 0 | 0 |
| 2.85 | 0 | 1.30 | 0.92 | 0.43 | 1.18 | 0 | 0 | 0 | 0 | 0 | 0 | 0 | 0 | 0 | 0 |
| 2.95 | 0.04 | 2.26 | 0.40 | 1.31 | 2.20 | 0 | 0 | 0 | 0 | 0 | 0 | 0 | 0 | 0 | 0 |
| 3.05 | 0.17 | 3.17 | 0.13 | 2.40 | 2.58 | 0 | 0 | 0.04 | 0.04 | 0 | 0 | 0 | 0 | 0.08 | 0.08 |
| 3.15 | 0.56 | 3.30 | 0.05 | 3.34 | 3.00 | 0.31 | 0 | 0 | 0.16 | 0.01 | 0 | 0 | 0 | 0 | 0.23 |
| 3.25 | 1.28 | 3.34 | 0.01 | 4.00 | 3.24 | 0.15 | 0 | 0.37 | 0.29 | 0.10 | 0 | 0 | 0.22 | 0.33 | 0.44 |
| 3.35 | 2.06 | 2.78 | 0.01 | 3.54 | 2.84 | 0.21 | 0.01 | 0.59 | 0.60 | 0.40 | 0 | 0.02 | 0.28 | 0.63 | 0.49 |
| 3.45 | 2.87 | 2.61 | 0 | 2.93 | 2.52 | 0.39 | 0.04 | 0.82 | 0.95 | 1.07 | 0.05 | 0.01 | 0.53 | 0.98 | 0.85 |
| 3.55 | 3.26 | 1.94 | 0 | 2.55 | 2.16 | 0.87 | 0.13 | 1.33 | 1.64 | 2.69 | 0.01 | 0.07 | 1.11 | 1.11 | 1.17 |
| 3.65 | 3.28 | 1.64 | 0 | 1.81 | 1.81 | 0.88 | 0.16 | 2.04 | 2.52 | 4.87 | 0.10 | 0.17 | 1.11 | 2.05 | 1.51 |
| 3.75 | 2.90 | 1.28 | 0.02 | 1.19 | 1.30 | 1.61 | 0.35 | 2.27 | 1.96 | 6.37 | 0.29 | 0.32 | 1.33 | 1.97 | 1.94 |
| 3.85 | 2.31 | 0.85 | 0.05 | 0.99 | 0.94 | 1.58 | 0.65 | 2.00 | 2.08 | 5.84 | 0.55 | 0.48 | 1.58 | 2.53 | 1.31 |
| 3.95 | 1.76 | 0.66 | 0.13 | 0.64 | 0.70 | 1.20 | 1.00 | 2.05 | 2.20 | 3.73 | 0.91 | 0.96 | 1.50 | 1.75 | 0.70 |
| 4.05 | 1.30 | 0.45 | 0.27 | 0.41 | 0.51 | 1.09 | 1.34 | 1.40 | 1.38 | 2.10 | 1.26 | 1.41 | 1.10 | 1.43 | 0.57 |
| 4.15 | 0.94 | 0.37 | 0.48 | 0.29 | 0.32 | 0.95 | 2.36 | 1.36 | 0.93 | 0.86 | 1.68 | 2.03 | 0.82 | 1.38 | 1.27 |
| 4.25 | 0.67 | 0.25 | 0.80 | 0.23 | 0.29 | 0.65 | 2.47 | 0.78 | 0.54 | 0.30 | 2.62 | 2.77 | 0.43 | 0.78 | 0.22 |
| 4.35 | 0.53 | 0.16 | 1.15 | 0.13 | 0.24 | 0.37 | 3.03 | 0.74 | 0.54 | 0.05 | 2.98 | 2.98 | 0.21 | 0.62 | 0.41 |
| 4.45 | 0.47 | 0.14 | 1.41 | 0.16 | 0.15 | 0.31 | 3.28 | 0.61 | 0.45 | 0 | 3.25 | 3.17 | 0.12 | 0.67 | 0.47 |
| 4.55 | 0.41 | 0.15 | 1.52 | 0.15 | 0.24 | 0.64 | 2.89 | 0.83 | 0.66 | 0 | 3.21 | 3.21 | 0 | 0.81 | 0.56 |
| 4.65 | 0.42 | 0.25 | 1.49 | 0.23 | 0.31 | 0.43 | 2.75 | 0.83 | 0.47 | 0 | 3.07 | 2.53 | 0.04 | 0.90 | 0.32 |
| 4.75 | 0.51 | 0.43 | 1.17 | 0.37 | 0.46 | 0.90 | 1.85 | 1.07 | 0.45 | 0 | 2.14 | 1.91 | 0 | 0.95 | 0.24 |
| 4.85 | 0.63 | 0.57 | 0.91 | 0.54 | 0.57 | 0.76 | 1.37 | 1.21 | 0.75 | 0 | 1.52 | 1.51 | 0 | 1.03 | 0.63 |
| 4.95 | 0.79 | 0.82 | 0.65 | 0.74 | 0.73 | 0.54 | 0.98 | 1.46 | 0.78 | 0 | 0.91 | 0.92 | 0.06 | 1.35 | 0.60 |
| 5.05 | 0.73 | 0.96 | 0.47 | 0.95 | 0.97 | 0.64 | 0.67 | 1.66 | 0.98 | 0 | 0.51 | 0.59 | 0.15 | 1.45 | 0.89 |
| 5.15 | 0.59 | 1.09 | 0.38 | 1.07 | 1.01 | 0.97 | 0.59 | 1.32 | 0.82 | 0 | 0.57 | 0.54 | 0.41 | 1.55 | 1.06 |
| 5.25 | 0.40 | 1.21 | 0.36 | 1.16 | 1.17 | 0.91 | 0.66 | 1.53 | 1.15 | 0 | 0.59 | 0.64 | 0.57 | 1.41 | 0.59 |
| 5.35 | 0.28 | 1.17 | 0.47 | 1.29 | 1.13 | 0.87 | 0.93 | 1.39 | 1.29 | 0 | 0.81 | 0.75 | 0.74 | 1.06 | 0.68 |
| 5.45 | 0.22 | 1.14 | 0.66 | 1.16 | 1.06 | 0.84 | 1.06 | 1.15 | 1.21 | 0 | 1.08 | 0.99 | 1.10 | 1.09 | 0.71 |
| 5.55 | 0.27 | 1.01 | 0.97 | 1.06 | 1.00 | 0.96 | 1.28 | 1.14 | 1.09 | 0 | 1.45 | 1.25 | 0.99 | 0.87 | 0.76 |
| 5.65 | 0.39 | 0.92 | 1.29 | 0.95 | 0.98 | 0.86 | 1.51 | 1.04 | 1.27 | 0 | 1.70 | 1.53 | 0.93 | 1.07 | 0.95 |
| 5.75 | 0.61 | 0.95 | 1.65 | 0.92 | 0.96 | 0.87 | 1.69 | 1.08 | 1.31 | 0 | 1.86 | 1.50 | 1.48 | 1.08 | 1.16 |
| 5.85 | 0.84 | 0.97 | 1.84 | 0.97 | 0.99 | 1.16 | 1.59 | 1.02 | 1.42 | 0.01 | 1.67 | 1.61 | 1.34 | 1.44 | 1.16 |
| 5.95 | 1.10 | 1.11 | 1.86 | 1.03 | 1.05 | 1.30 | 1.52 | 1.21 | 1.47 | 0.04 | 1.49 | 1.60 | 1.19 | 1.38 | 1.30 |

At 1000 K:

| r (Å) | Cl–Cl | Cl–K | Cl–V | Cl–Rb | Cl–Tl | K–K | K–V | K–Rb | K–Tl | V–V | V–Rb | V–Tl | Rb–Rb | Rb–Tl | Tl–Tl |
| --- | --- | --- | --- | --- | --- | --- | --- | --- | --- | --- | --- | --- | --- | --- | --- |
| 2.15 | 0 | 0 | 0.07 | 0 | 0 | 0 | 0 | 0 | 0 | 0 | 0 | 0 | 0 | 0 | 0 |
| 2.25 | 0 | 0 | 1.19 | 0 | 0 | 0 | 0 | 0 | 0 | 0 | 0 | 0 | 0 | 0 | 0 |
| 2.35 | 0 | 0 | 4.71 | 0 | 0 | 0 | 0 | 0 | 0 | 0 | 0 | 0 | 0 | 0 | 0 |
| 2.45 | 0 | 0 | 7.87 | 0 | 0.01 | 0 | 0 | 0 | 0 | 0 | 0 | 0 | 0 | 0 | 0 |
| 2.55 | 0 | 0.01 | 7.77 | 0.01 | 0.03 | 0 | 0 | 0 | 0 | 0 | 0 | 0 | 0 | 0 | 0 |
| 2.65 | 0 | 0.20 | 5.21 | 0.05 | 0.25 | 0 | 0 | 0 | 0 | 0 | 0 | 0 | 0 | 0 | 0 |
| 2.75 | 0 | 0.65 | 2.82 | 0.20 | 0.76 | 0 | 0 | 0 | 0 | 0 | 0 | 0 | 0 | 0 | 0 |
| 2.85 | 0.01 | 1.16 | 1.36 | 0.56 | 1.36 | 0 | 0 | 0 | 0 | 0 | 0 | 0 | 0 | 0 | 0 |
| 2.95 | 0.07 | 2.11 | 0.68 | 1.42 | 1.89 | 0 | 0 | 0 | 0 | 0 | 0 | 0 | 0 | 0 | 0 |
| 3.05 | 0.28 | 3.01 | 0.29 | 2.49 | 2.55 | 0 | 0 | 0.04 | 0 | 0.04 | 0 | 0 | 0 | 0 | 0 |
| 3.15 | 0.65 | 3.13 | 0.14 | 2.88 | 2.78 | 0.08 | 0 | 0.04 | 0.24 | 0.04 | 0.01 | 0 | 0 | 0.08 | 0.24 |
| 3.25 | 1.33 | 2.93 | 0.07 | 3.23 | 2.84 | 0.08 | 0 | 0.30 | 0.42 | 0.14 | 0.01 | 0 | 0.08 | 0.38 | 0.38 |
| 3.35 | 2.11 | 2.63 | 0.03 | 3.15 | 2.59 | 0.14 | 0.04 | 0.53 | 0.82 | 0.35 | 0.01 | 0.01 | 0.36 | 0.64 | 0.50 |
| 3.45 | 2.51 | 2.47 | 0.01 | 2.80 | 2.41 | 0.41 | 0.04 | 0.88 | 0.81 | 1.33 | 0 | 0.02 | 0.47 | 0.64 | 0.81 |
| 3.55 | 2.89 | 2.12 | 0.01 | 2.49 | 1.94 | 0.58 | 0.13 | 1.28 | 1.28 | 2.34 | 0.07 | 0.07 | 1.02 | 1.43 | 1.02 |
| 3.65 | 2.96 | 1.70 | 0.02 | 1.91 | 1.74 | 0.72 | 0.23 | 1.60 | 1.93 | 3.90 | 0.17 | 0.09 | 1.04 | 1.45 | 0.78 |
| 3.75 | 2.73 | 1.42 | 0.04 | 1.55 | 1.34 | 1.49 | 0.44 | 1.84 | 1.86 | 5.51 | 0.38 | 0.40 | 1.55 | 1.49 | 1.20 |
| 3.85 | 2.27 | 0.98 | 0.07 | 1.20 | 1.21 | 1.20 | 0.57 | 1.71 | 2.07 | 5.35 | 0.50 | 0.66 | 1.63 | 1.91 | 1.14 |
| 3.95 | 1.88 | 0.81 | 0.16 | 0.81 | 0.96 | 1.55 | 1.03 | 1.63 | 1.96 | 4.19 | 0.81 | 0.90 | 1.54 | 2.12 | 1.60 |
| 4.05 | 1.46 | 0.58 | 0.27 | 0.59 | 0.66 | 1.18 | 1.53 | 2.04 | 1.84 | 2.93 | 1.16 | 1.41 | 0.98 | 1.49 | 1.03 |
| 4.15 | 1.11 | 0.42 | 0.50 | 0.50 | 0.54 | 0.93 | 1.85 | 1.27 | 1.17 | 1.51 | 1.75 | 1.90 | 0.75 | 1.45 | 0.75 |
| 4.25 | 0.85 | 0.31 | 0.68 | 0.29 | 0.38 | 0.76 | 2.23 | 1.11 | 0.91 | 0.71 | 2.11 | 2.22 | 0.54 | 1.20 | 0.67 |
| 4.35 | 0.73 | 0.35 | 1.00 | 0.22 | 0.30 | 0.90 | 2.55 | 1.17 | 0.53 | 0.30 | 2.57 | 2.70 | 0.30 | 1.04 | 0.55 |
| 4.45 | 0.56 | 0.28 | 1.27 | 0.19 | 0.29 | 0.45 | 2.82 | 0.81 | 0.53 | 0.10 | 2.94 | 2.87 | 0.16 | 0.83 | 0.44 |
| 4.55 | 0.50 | 0.24 | 1.40 | 0.24 | 0.30 | 0.58 | 2.81 | 0.97 | 0.62 | 0.03 | 3.04 | 2.66 | 0.04 | 1.01 | 0.66 |
| 4.65 | 0.49 | 0.27 | 1.35 | 0.24 | 0.34 | 0.45 | 2.70 | 1.08 | 0.58 | 0 | 2.58 | 2.61 | 0.15 | 0.91 | 0.41 |
| 4.75 | 0.53 | 0.35 | 1.18 | 0.32 | 0.40 | 0.36 | 2.08 | 0.98 | 0.71 | 0 | 2.35 | 2.28 | 0.04 | 1.23 | 0.54 |
| 4.85 | 0.64 | 0.55 | 0.98 | 0.52 | 0.56 | 0.68 | 1.66 | 1.27 | 0.77 | 0 | 1.98 | 1.60 | 0.10 | 0.96 | 0.58 |
| 4.95 | 0.73 | 0.66 | 0.78 | 0.69 | 0.66 | 0.72 | 1.27 | 1.38 | 0.74 | 0 | 1.29 | 1.29 | 0.16 | 1.13 | 0.66 |
| 5.05 | 0.70 | 0.83 | 0.59 | 0.82 | 0.82 | 0.82 | 1.01 | 1.31 | 0.71 | 0 | 0.92 | 1.00 | 0.22 | 1.26 | 0.66 |
| 5.15 | 0.60 | 1.00 | 0.45 | 0.94 | 0.95 | 0.52 | 0.74 | 1.44 | 0.91 | 0 | 0.82 | 0.79 | 0.36 | 1.29 | 0.58 |
| 5.25 | 0.45 | 1.05 | 0.42 | 1.07 | 1.03 | 0.99 | 0.91 | 1.23 | 0.98 | 0 | 0.82 | 0.70 | 0.44 | 1.16 | 0.79 |
| 5.35 | 0.36 | 1.08 | 0.48 | 1.15 | 1.07 | 0.90 | 0.88 | 1.25 | 1.14 | 0 | 0.90 | 0.78 | 0.39 | 1.22 | 0.90 |
| 5.45 | 0.31 | 1.09 | 0.68 | 1.15 | 1.08 | 0.87 | 1.10 | 1.19 | 0.88 | 0 | 1.08 | 0.90 | 0.62 | 1.00 | 0.79 |
| 5.55 | 0.30 | 1.10 | 0.90 | 1.12 | 1.10 | 1.02 | 1.29 | 0.97 | 1.19 | 0 | 1.42 | 1.22 | 1.10 | 1.26 | 0.86 |
| 5.65 | 0.40 | 1.14 | 1.17 | 1.06 | 0.98 | 1.21 | 1.44 | 1.09 | 1.27 | 0 | 1.33 | 1.34 | 1.06 | 1.11 | 1.29 |
| 5.75 | 0.53 | 1.03 | 1.44 | 1.05 | 1.01 | 0.93 | 1.47 | 1.21 | 1.51 | 0 | 1.56 | 1.55 | 1.17 | 1.28 | 1.10 |
| 5.85 | 0.74 | 1.02 | 1.64 | 1.01 | 1.03 | 1.15 | 1.42 | 1.04 | 1.44 | 0.02 | 1.49 | 1.46 | 1.34 | 1.31 | 0.85 |
| 5.95 | 0.96 | 1.10 | 1.74 | 1.11 | 1.13 | 1.04 | 1.41 | 1.27 | 1.16 | 0.06 | 1.52 | 1.46 | 1.23 | 1.16 | 1.43 |

At 1250 K:

| r (Å) | Cl–Cl | Cl–K | Cl–V | Cl–Rb | Cl–Tl | K–K | K–V | K–Rb | K–Tl | V–V | V–Rb | V–Tl | Rb–Rb | Rb–Tl | Tl–Tl |
| --- | --- | --- | --- | --- | --- | --- | --- | --- | --- | --- | --- | --- | --- | --- | --- |
| 2.15 | 0 | 0 | 0.19 | 0 | 0 | 0 | 0 | 0 | 0 | 0 | 0 | 0 | 0 | 0 | 0 |
| 2.25 | 0 | 0 | 1.70 | 0 | 0 | 0 | 0 | 0 | 0 | 0 | 0 | 0 | 0 | 0 | 0 |
| 2.35 | 0 | 0 | 4.83 | 0 | 0 | 0 | 0 | 0 | 0 | 0 | 0 | 0 | 0 | 0 | 0 |
| 2.45 | 0 | 0 | 7.29 | 0 | 0.02 | 0 | 0 | 0 | 0 | 0 | 0 | 0 | 0 | 0 | 0 |
| 2.55 | 0 | 0.08 | 6.92 | 0.02 | 0.10 | 0 | 0 | 0 | 0 | 0 | 0 | 0 | 0 | 0 | 0 |
| 2.65 | 0 | 0.36 | 4.91 | 0.05 | 0.34 | 0 | 0 | 0 | 0 | 0 | 0 | 0 | 0 | 0 | 0 |
| 2.75 | 0.01 | 0.82 | 2.93 | 0.33 | 0.86 | 0 | 0 | 0 | 0 | 0 | 0 | 0 | 0 | 0 | 0 |
| 2.85 | 0.03 | 1.64 | 1.78 | 0.74 | 1.46 | 0 | 0 | 0 | 0 | 0 | 0 | 0 | 0 | 0 | 0 |
| 2.95 | 0.14 | 2.20 | 0.91 | 1.55 | 1.97 | 0 | 0 | 0 | 0.05 | 0.01 | 0 | 0 | 0 | 0 | 0.09 |
| 3.05 | 0.43 | 2.52 | 0.51 | 2.24 | 2.21 | 0 | 0.01 | 0.13 | 0.17 | 0.05 | 0 | 0.02 | 0.18 | 0 | 0.09 |
| 3.15 | 0.79 | 2.82 | 0.25 | 2.85 | 2.92 | 0 | 0.01 | 0.08 | 0.12 | 0.12 | 0 | 0.01 | 0.17 | 0.12 | 0.16 |
| 3.25 | 1.38 | 2.83 | 0.14 | 2.84 | 2.70 | 0.08 | 0.01 | 0.19 | 0.39 | 0.19 | 0 | 0.01 | 0.24 | 0.23 | 0.54 |
| 3.35 | 1.97 | 2.40 | 0.10 | 2.97 | 2.21 | 0.29 | 0.01 | 0.47 | 0.66 | 0.64 | 0 | 0 | 0.44 | 0.55 | 0.59 |
| 3.45 | 2.37 | 2.24 | 0.06 | 2.72 | 2.08 | 0.21 | 0.13 | 0.73 | 0.73 | 1.26 | 0.05 | 0.13 | 0.55 | 0.59 | 0.76 |
| 3.55 | 2.65 | 1.81 | 0.06 | 2.18 | 1.86 | 0.72 | 0.20 | 1.21 | 1.17 | 2.05 | 0.11 | 0.06 | 0.73 | 1.11 | 1.37 |
| 3.65 | 2.70 | 1.61 | 0.03 | 2.00 | 1.65 | 0.86 | 0.38 | 1.36 | 1.24 | 3.27 | 0.25 | 0.25 | 1.36 | 1.21 | 0.81 |
| 3.75 | 2.45 | 1.43 | 0.07 | 1.59 | 1.45 | 0.82 | 0.49 | 1.76 | 1.58 | 4.48 | 0.31 | 0.51 | 0.94 | 1.70 | 1.23 |
| 3.85 | 2.18 | 1.14 | 0.11 | 1.11 | 1.22 | 1.28 | 0.81 | 1.72 | 1.97 | 4.84 | 0.65 | 0.70 | 0.94 | 1.84 | 0.83 |
| 3.95 | 1.89 | 0.99 | 0.20 | 1.05 | 0.98 | 1.00 | 1.05 | 1.50 | 1.82 | 4.23 | 0.97 | 1.20 | 1.32 | 1.64 | 1.53 |
| 4.05 | 1.54 | 0.64 | 0.32 | 0.80 | 0.84 | 0.70 | 1.47 | 1.83 | 1.43 | 3.11 | 1.18 | 1.45 | 0.85 | 1.81 | 0.85 |
| 4.15 | 1.29 | 0.54 | 0.46 | 0.59 | 0.57 | 1.44 | 1.75 | 1.51 | 1.70 | 1.98 | 1.78 | 1.83 | 0.86 | 1.51 | 0.77 |
| 4.25 | 1.01 | 0.47 | 0.67 | 0.47 | 0.58 | 1.01 | 2.30 | 1.32 | 1.14 | 1.31 | 2.12 | 2.20 | 0.78 | 1.28 | 0.55 |
| 4.35 | 0.81 | 0.45 | 0.90 | 0.34 | 0.50 | 1.39 | 2.47 | 1.33 | 1.05 | 0.73 | 2.46 | 2.19 | 0.39 | 1.24 | 0.56 |
| 4.45 | 0.67 | 0.37 | 1.07 | 0.28 | 0.35 | 0.58 | 2.37 | 1.02 | 0.73 | 0.29 | 2.53 | 2.61 | 0.38 | 1.13 | 0.83 |
| 4.55 | 0.58 | 0.37 | 1.21 | 0.28 | 0.43 | 0.64 | 2.41 | 0.96 | 0.66 | 0.17 | 2.75 | 2.25 | 0.36 | 1.09 | 0.56 |
| 4.65 | 0.55 | 0.37 | 1.21 | 0.34 | 0.44 | 0.53 | 2.30 | 1.07 | 0.53 | 0.09 | 2.13 | 2.31 | 0.19 | 1.06 | 0.57 |
| 4.75 | 0.57 | 0.43 | 1.17 | 0.35 | 0.48 | 0.66 | 2.02 | 1.09 | 0.57 | 0.03 | 2.29 | 2.11 | 0.15 | 0.99 | 0.66 |
| 4.85 | 0.63 | 0.53 | 1.03 | 0.42 | 0.54 | 0.45 | 1.66 | 1.05 | 0.65 | 0.01 | 2.03 | 1.73 | 0.28 | 1.10 | 0.35 |
| 4.95 | 0.65 | 0.65 | 0.83 | 0.66 | 0.66 | 0.77 | 1.49 | 1.13 | 0.82 | 0 | 1.63 | 1.42 | 0.10 | 1.28 | 0.64 |
| 5.05 | 0.68 | 0.80 | 0.68 | 0.72 | 0.76 | 0.91 | 1.28 | 1.21 | 1.08 | 0 | 1.17 | 1.16 | 0.16 | 1.18 | 0.68 |
| 5.15 | 0.60 | 0.91 | 0.60 | 0.82 | 0.85 | 0.78 | 1.22 | 1.45 | 0.99 | 0 | 1.12 | 1.22 | 0.28 | 1.13 | 0.62 |
| 5.25 | 0.53 | 0.92 | 0.54 | 1.00 | 0.92 | 0.69 | 1.00 | 1.27 | 1.02 | 0 | 0.96 | 0.98 | 0.51 | 1.13 | 0.87 |
| 5.35 | 0.43 | 1.09 | 0.58 | 1.10 | 0.99 | 0.89 | 1.01 | 1.08 | 1.14 | 0 | 1.01 | 0.98 | 0.63 | 1.14 | 0.75 |
| 5.45 | 0.38 | 1.01 | 0.68 | 1.12 | 1.03 | 0.94 | 1.16 | 1.08 | 1.00 | 0 | 0.96 | 0.99 | 0.69 | 1.11 | 0.86 |
| 5.55 | 0.40 | 1.05 | 0.85 | 1.13 | 1.09 | 1.12 | 1.11 | 1.24 | 1.11 | 0 | 1.16 | 1.33 | 1.15 | 1.27 | 0.83 |
| 5.65 | 0.47 | 1.08 | 1.08 | 1.13 | 1.02 | 0.85 | 1.35 | 1.06 | 1.25 | 0.01 | 1.30 | 1.17 | 0.90 | 1.25 | 1.03 |
| 5.75 | 0.59 | 1.08 | 1.31 | 1.09 | 1.06 | 0.92 | 1.32 | 1.42 | 1.32 | 0.02 | 1.59 | 1.36 | 1.07 | 1.09 | 0.95 |
| 5.85 | 0.74 | 1.05 | 1.47 | 1.05 | 1.07 | 0.84 | 1.21 | 1.13 | 1.25 | 0.04 | 1.44 | 1.36 | 1.08 | 1.42 | 1.08 |
| 5.95 | 0.90 | 1.19 | 1.60 | 1.13 | 1.20 | 1.28 | 1.29 | 1.15 | 1.11 | 0.06 | 1.43 | 1.27 | 1.65 | 1.20 | 0.79 |

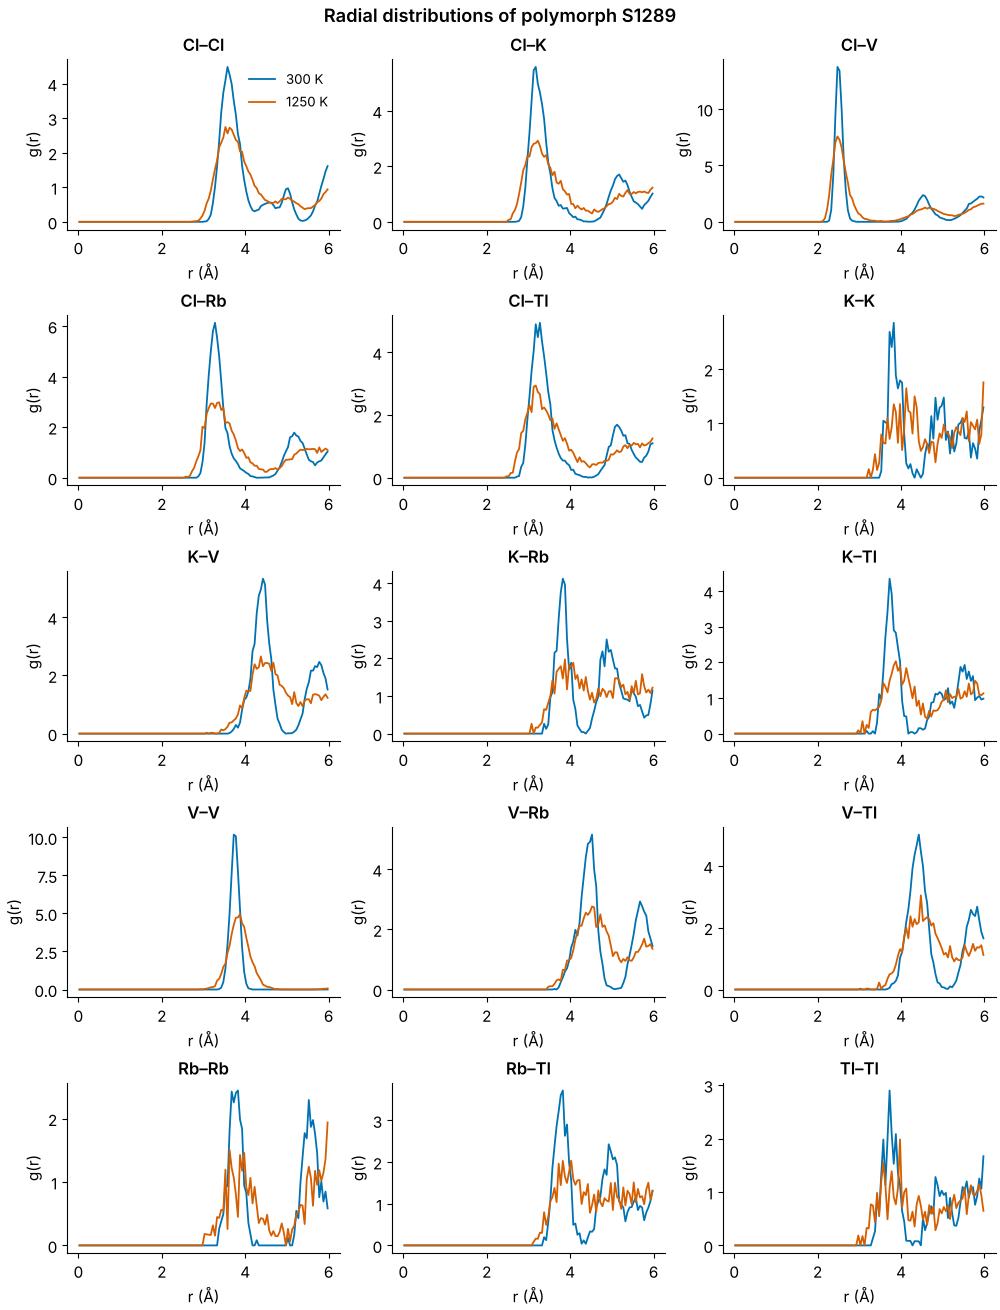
The radial distribution of each pair of elements in polymorph S1289, at 300 and 1250 K.

The number of neighbours is the integral of 4πr²ρ g(r) out to the minimum after the first peak, on the finer steps. A peak under 0.8 doesn't count, and a pair is left out unless g(r), smoothed, then falls to under 1 and under 0.6 of the peak within the range gathered.

| T (K) | Pair | Peak (Å) | Height | Minimum (Å) | Of the second round the first | Of the first round the second |
| --- | --- | --- | --- | --- | --- | --- |
| 300 | Cl–Cl | 3.58 | 4.5 | 4.25 | 9.50 | 9.50 |
| 550 | Cl–Cl | 3.62 | 3.8 | 5.45 | 13.41 | 13.41 |
| 775 | Cl–Cl | 3.62 | 3.4 | 4.60 | 10.10 | 10.10 |
| 1000 | Cl–Cl | 3.68 | 3.0 | 5.50 | 13.38 | 13.38 |
| 1250 | Cl–Cl | 3.53 | 2.7 | 5.50 | 13.28 | 13.28 |
| 300 | Cl–K | 3.18 | 5.6 | 4.50 | 1.00 | 9.00 |
| 550 | Cl–K | 3.18 | 4.3 | 4.45 | 1.00 | 8.99 |
| 775 | Cl–K | 3.23 | 3.5 | 4.45 | 1.00 | 8.97 |
| 1000 | Cl–K | 3.18 | 3.2 | 4.55 | 1.00 | 9.02 |
| 1250 | Cl–K | 3.23 | 2.9 | 4.55 | 0.99 | 8.93 |
| 300 | Cl–V | 2.48 | 13.7 | 3.15 | 2.00 | 6.00 |
| 550 | Cl–V | 2.48 | 10.8 | 3.40 | 2.00 | 6.00 |
| 775 | Cl–V | 2.48 | 9.1 | 3.60 | 2.00 | 6.00 |
| 1000 | Cl–V | 2.48 | 8.3 | 3.55 | 2.00 | 6.00 |
| 1250 | Cl–V | 2.48 | 7.6 | 3.65 | 2.00 | 6.00 |
| 300 | Cl–Rb | 3.28 | 6.1 | 4.40 | 1.00 | 9.00 |
| 550 | Cl–Rb | 3.33 | 4.6 | 4.40 | 1.00 | 8.99 |
| 775 | Cl–Rb | 3.28 | 4.1 | 4.50 | 1.00 | 9.04 |
| 1000 | Cl–Rb | 3.28 | 3.4 | 4.45 | 0.99 | 8.90 |
| 1250 | Cl–Rb | 3.38 | 3.0 | 4.50 | 0.99 | 8.93 |
| 300 | Cl–Tl | 3.28 | 4.9 | 4.50 | 1.00 | 9.00 |
| 550 | Cl–Tl | 3.23 | 4.2 | 4.45 | 1.00 | 8.99 |
| 775 | Cl–Tl | 3.28 | 3.4 | 4.45 | 0.99 | 8.94 |
| 1000 | Cl–Tl | 3.23 | 2.9 | 4.45 | 0.98 | 8.82 |
| 1250 | Cl–Tl | 3.18 | 2.9 | 4.50 | 0.98 | 8.80 |
| 300 | K–K | 3.83 | 2.9 | 4.45 | 0.51 | 0.51 |
| 550 | K–K | 3.83 | 2.1 | 4.45 | 0.51 | 0.51 |
| 775 | K–K | 3.73 | 1.8 | 4.40 | 0.50 | 0.50 |
| 1000 | K–K | 3.98 | 1.6 | 4.75 | 0.60 | 0.60 |
| 1250 | K–K | 4.12 | 1.6 | 4.85 | 0.65 | 0.65 |
| 300 | K–V | 4.42 | 5.3 | 5.05 | 5.00 | 1.67 |
| 550 | K–V | 4.48 | 4.2 | 5.10 | 5.01 | 1.67 |
| 775 | K–V | 4.48 | 3.3 | 5.20 | 5.05 | 1.68 |
| 1000 | K–V | 4.42 | 2.9 | 5.20 | 4.91 | 1.64 |
| 300 | K–Rb | 3.83 | 4.1 | 4.35 | 0.75 | 0.75 |
| 550 | K–Rb | 3.68 | 2.9 | 4.40 | 0.76 | 0.76 |
| 775 | K–Rb | 3.68 | 2.6 | 4.45 | 0.78 | 0.78 |
| 1000 | K–Rb | 3.73 | 2.0 | 4.55 | 0.82 | 0.82 |
| 1250 | K–Rb | 4.08 | 1.9 | 4.60 | 0.84 | 0.84 |
| 300 | K–Tl | 3.73 | 4.3 | 4.30 | 0.75 | 0.75 |
| 550 | K–Tl | 3.73 | 2.8 | 4.40 | 0.76 | 0.76 |
| 775 | K–Tl | 3.78 | 2.7 | 4.70 | 0.85 | 0.85 |
| 1000 | K–Tl | 3.83 | 2.3 | 4.50 | 0.77 | 0.77 |
| 1250 | K–Tl | 3.88 | 2.0 | 4.65 | 0.81 | 0.81 |
| 300 | V–V | 3.73 | 10.2 | 4.30 | 4.00 | 4.00 |
| 550 | V–V | 3.73 | 7.6 | 4.45 | 4.00 | 4.00 |
| 775 | V–V | 3.73 | 6.7 | 4.80 | 4.00 | 4.00 |
| 1000 | V–V | 3.78 | 5.8 | 4.85 | 4.00 | 4.00 |
| 1250 | V–V | 3.88 | 4.9 | 5.15 | 4.00 | 4.00 |
| 300 | V–Rb | 4.53 | 5.2 | 5.10 | 1.67 | 5.00 |
| 550 | V–Rb | 4.48 | 4.3 | 5.15 | 1.67 | 5.01 |
| 775 | V–Rb | 4.48 | 3.4 | 5.20 | 1.68 | 5.04 |
| 1000 | V–Rb | 4.53 | 3.2 | 5.25 | 1.68 | 5.04 |
| 1250 | V–Rb | 4.53 | 2.8 | 5.30 | 1.70 | 5.09 |
| 300 | V–Tl | 4.42 | 5.0 | 5.10 | 1.67 | 5.00 |
| 550 | V–Tl | 4.42 | 4.3 | 5.15 | 1.67 | 5.01 |
| 775 | V–Tl | 4.48 | 3.3 | 5.20 | 1.67 | 5.00 |
| 1000 | V–Tl | 4.42 | 2.9 | 5.25 | 1.66 | 4.97 |
| 1250 | V–Tl | 4.48 | 3.0 | 5.40 | 1.76 | 5.27 |
| 300 | Rb–Rb | 3.83 | 2.4 | 4.45 | 0.50 | 0.50 |
| 550 | Rb–Rb | 3.93 | 2.5 | 4.55 | 0.50 | 0.50 |
| 775 | Rb–Rb | 3.83 | 1.7 | 4.80 | 0.50 | 0.50 |
| 1000 | Rb–Rb | 3.73 | 2.1 | 4.80 | 0.51 | 0.51 |
| 1250 | Rb–Rb | 3.98 | 1.5 | 5.00 | 0.54 | 0.54 |
| 300 | Rb–Tl | 3.83 | 3.7 | 4.35 | 0.75 | 0.75 |
| 550 | Rb–Tl | 3.83 | 3.1 | 4.40 | 0.76 | 0.76 |
| 775 | Rb–Tl | 3.83 | 2.8 | 4.40 | 0.75 | 0.75 |
| 1000 | Rb–Tl | 3.83 | 2.4 | 4.45 | 0.75 | 0.75 |
| 300 | Tl–Tl | 3.73 | 2.9 | 4.30 | 0.50 | 0.50 |
| 550 | Tl–Tl | 3.58 | 2.6 | 4.35 | 0.50 | 0.50 |
| 775 | Tl–Tl | 3.78 | 2.1 | 4.75 | 0.62 | 0.62 |
| 1000 | Tl–Tl | 3.98 | 1.7 | 4.40 | 0.49 | 0.49 |
| 1250 | Tl–Tl | 3.58 | 1.5 | 4.85 | 0.66 | 0.66 |

### Vibrational spectra

Each element's spectrum is the power of the Fourier transform of its velocities, in overlapping windows of 4 ps, with the frequencies corrected for the time step. For comparison the 720 harmonic modes of the same box were found at 0 K by finite displacements, up to 9.6 THz, and none is imaginary beyond 0.3i THz. The difference between the two is from expansion and anharmonic motion.

The spectrum of Cl in 1/THz, smoothed by a Gaussian of σ = 0.15 THz, up to 10.9 THz and without the empty rows:

| THz | Harmonic | 300 K | 550 K | 775 K | 1000 K | 1250 K |
| --- | --- | --- | --- | --- | --- | --- |
| 0.12 | 0.005 | 0.000 | 0.000 | 0.000 | 0.001 | 0.001 |
| 0.38 | 0.000 | 0.001 | 0.001 | 0.002 | 0.004 | 0.005 |
| 0.62 | 0.002 | 0.006 | 0.008 | 0.010 | 0.013 | 0.018 |
| 0.88 | 0.013 | 0.017 | 0.020 | 0.026 | 0.027 | 0.034 |
| 1.12 | 0.025 | 0.027 | 0.032 | 0.039 | 0.039 | 0.045 |
| 1.38 | 0.034 | 0.036 | 0.043 | 0.048 | 0.050 | 0.056 |
| 1.62 | 0.044 | 0.048 | 0.051 | 0.057 | 0.062 | 0.069 |
| 1.88 | 0.054 | 0.064 | 0.064 | 0.068 | 0.076 | 0.085 |
| 2.12 | 0.067 | 0.078 | 0.080 | 0.081 | 0.090 | 0.100 |
| 2.38 | 0.079 | 0.084 | 0.084 | 0.092 | 0.100 | 0.110 |
| 2.62 | 0.083 | 0.088 | 0.084 | 0.099 | 0.109 | 0.122 |
| 2.88 | 0.089 | 0.096 | 0.096 | 0.112 | 0.132 | 0.140 |
| 3.12 | 0.097 | 0.120 | 0.127 | 0.138 | 0.160 | 0.160 |
| 3.38 | 0.140 | 0.148 | 0.156 | 0.163 | 0.172 | 0.173 |
| 3.62 | 0.140 | 0.157 | 0.169 | 0.174 | 0.175 | 0.178 |
| 3.88 | 0.165 | 0.161 | 0.179 | 0.178 | 0.177 | 0.184 |
| 4.12 | 0.195 | 0.175 | 0.179 | 0.178 | 0.180 | 0.193 |
| 4.38 | 0.175 | 0.185 | 0.169 | 0.174 | 0.190 | 0.193 |
| 4.62 | 0.186 | 0.179 | 0.167 | 0.176 | 0.199 | 0.187 |
| 4.88 | 0.170 | 0.168 | 0.178 | 0.187 | 0.196 | 0.182 |
| 5.12 | 0.179 | 0.177 | 0.194 | 0.197 | 0.181 | 0.173 |
| 5.38 | 0.157 | 0.198 | 0.201 | 0.191 | 0.171 | 0.168 |
| 5.62 | 0.160 | 0.196 | 0.189 | 0.182 | 0.169 | 0.162 |
| 5.88 | 0.231 | 0.180 | 0.178 | 0.169 | 0.157 | 0.152 |
| 6.12 | 0.207 | 0.169 | 0.155 | 0.146 | 0.152 | 0.146 |
| 6.38 | 0.199 | 0.130 | 0.136 | 0.146 | 0.159 | 0.142 |
| 6.62 | 0.072 | 0.141 | 0.169 | 0.167 | 0.153 | 0.131 |
| 6.88 | 0.166 | 0.198 | 0.186 | 0.161 | 0.127 | 0.112 |
| 7.12 | 0.220 | 0.173 | 0.148 | 0.125 | 0.100 | 0.093 |
| 7.38 | 0.121 | 0.120 | 0.107 | 0.094 | 0.079 | 0.076 |
| 7.62 | 0.067 | 0.099 | 0.083 | 0.075 | 0.065 | 0.063 |
| 7.88 | 0.095 | 0.078 | 0.067 | 0.065 | 0.058 | 0.056 |
| 8.12 | 0.094 | 0.058 | 0.061 | 0.058 | 0.051 | 0.048 |
| 8.38 | 0.061 | 0.062 | 0.061 | 0.047 | 0.041 | 0.039 |
| 8.62 | 0.053 | 0.066 | 0.049 | 0.033 | 0.030 | 0.030 |
| 8.88 | 0.087 | 0.044 | 0.030 | 0.023 | 0.022 | 0.022 |
| 9.12 | 0.043 | 0.022 | 0.016 | 0.016 | 0.016 | 0.018 |
| 9.38 | 0.016 | 0.010 | 0.010 | 0.011 | 0.013 | 0.014 |
| 9.62 | 0.003 | 0.005 | 0.007 | 0.009 | 0.010 | 0.012 |
| 9.88 | 0.000 | 0.003 | 0.005 | 0.007 | 0.009 | 0.010 |
| 10.12 | 0.000 | 0.002 | 0.004 | 0.006 | 0.007 | 0.009 |
| 10.38 | 0.000 | 0.002 | 0.004 | 0.005 | 0.006 | 0.007 |
| 10.62 | 0.000 | 0.002 | 0.003 | 0.005 | 0.006 | 0.007 |
| 10.88 | 0.000 | 0.002 | 0.003 | 0.004 | 0.005 | 0.006 |

The spectrum of K in 1/THz, smoothed by a Gaussian of σ = 0.15 THz, up to 10.9 THz and without the empty rows:

| THz | Harmonic | 300 K | 550 K | 775 K | 1000 K | 1250 K |
| --- | --- | --- | --- | --- | --- | --- |
| 0.12 | 0.006 | 0.000 | 0.001 | 0.001 | 0.001 | 0.002 |
| 0.38 | 0.000 | 0.001 | 0.003 | 0.004 | 0.006 | 0.010 |
| 0.62 | 0.002 | 0.007 | 0.012 | 0.016 | 0.021 | 0.030 |
| 0.88 | 0.015 | 0.019 | 0.028 | 0.037 | 0.045 | 0.058 |
| 1.12 | 0.027 | 0.036 | 0.048 | 0.060 | 0.073 | 0.092 |
| 1.38 | 0.044 | 0.057 | 0.070 | 0.092 | 0.116 | 0.139 |
| 1.62 | 0.061 | 0.093 | 0.108 | 0.149 | 0.192 | 0.209 |
| 1.88 | 0.103 | 0.175 | 0.196 | 0.234 | 0.280 | 0.292 |
| 2.12 | 0.228 | 0.292 | 0.304 | 0.311 | 0.344 | 0.360 |
| 2.38 | 0.360 | 0.384 | 0.350 | 0.373 | 0.376 | 0.399 |
| 2.62 | 0.399 | 0.422 | 0.369 | 0.413 | 0.387 | 0.391 |
| 2.88 | 0.425 | 0.430 | 0.389 | 0.394 | 0.375 | 0.348 |
| 3.12 | 0.445 | 0.400 | 0.365 | 0.349 | 0.339 | 0.301 |
| 3.38 | 0.370 | 0.341 | 0.324 | 0.320 | 0.298 | 0.253 |
| 3.62 | 0.331 | 0.284 | 0.294 | 0.280 | 0.245 | 0.201 |
| 3.88 | 0.244 | 0.220 | 0.253 | 0.213 | 0.181 | 0.159 |
| 4.12 | 0.216 | 0.178 | 0.195 | 0.156 | 0.134 | 0.126 |
| 4.38 | 0.186 | 0.162 | 0.149 | 0.118 | 0.106 | 0.099 |
| 4.62 | 0.162 | 0.142 | 0.127 | 0.091 | 0.082 | 0.080 |
| 4.88 | 0.141 | 0.106 | 0.104 | 0.071 | 0.063 | 0.067 |
| 5.12 | 0.115 | 0.072 | 0.073 | 0.054 | 0.050 | 0.056 |
| 5.38 | 0.075 | 0.043 | 0.047 | 0.040 | 0.042 | 0.045 |
| 5.62 | 0.015 | 0.023 | 0.032 | 0.033 | 0.035 | 0.037 |
| 5.88 | 0.004 | 0.016 | 0.023 | 0.026 | 0.029 | 0.032 |
| 6.12 | 0.003 | 0.013 | 0.018 | 0.021 | 0.024 | 0.028 |
| 6.38 | 0.003 | 0.011 | 0.016 | 0.019 | 0.021 | 0.025 |
| 6.62 | 0.001 | 0.009 | 0.014 | 0.017 | 0.018 | 0.021 |
| 6.88 | 0.002 | 0.009 | 0.012 | 0.015 | 0.016 | 0.018 |
| 7.12 | 0.003 | 0.008 | 0.010 | 0.012 | 0.014 | 0.016 |
| 7.38 | 0.001 | 0.006 | 0.009 | 0.011 | 0.012 | 0.013 |
| 7.62 | 0.000 | 0.005 | 0.008 | 0.010 | 0.010 | 0.011 |
| 7.88 | 0.001 | 0.005 | 0.007 | 0.008 | 0.008 | 0.010 |
| 8.12 | 0.001 | 0.004 | 0.006 | 0.007 | 0.007 | 0.009 |
| 8.38 | 0.001 | 0.004 | 0.006 | 0.006 | 0.006 | 0.007 |
| 8.62 | 0.001 | 0.003 | 0.005 | 0.005 | 0.005 | 0.006 |
| 8.88 | 0.001 | 0.003 | 0.004 | 0.004 | 0.005 | 0.005 |
| 9.12 | 0.001 | 0.002 | 0.003 | 0.003 | 0.004 | 0.005 |
| 9.38 | 0.001 | 0.001 | 0.002 | 0.003 | 0.003 | 0.004 |
| 9.62 | 0.000 | 0.001 | 0.002 | 0.002 | 0.003 | 0.003 |
| 9.88 | 0.000 | 0.001 | 0.002 | 0.002 | 0.002 | 0.003 |
| 10.12 | 0.000 | 0.001 | 0.001 | 0.002 | 0.002 | 0.003 |
| 10.38 | 0.000 | 0.000 | 0.001 | 0.001 | 0.002 | 0.002 |
| 10.62 | 0.000 | 0.000 | 0.001 | 0.001 | 0.002 | 0.002 |
| 10.88 | 0.000 | 0.000 | 0.001 | 0.001 | 0.001 | 0.002 |

The spectrum of V in 1/THz, smoothed by a Gaussian of σ = 0.15 THz, up to 10.9 THz and without the empty rows:

| THz | Harmonic | 300 K | 550 K | 775 K | 1000 K | 1250 K |
| --- | --- | --- | --- | --- | --- | --- |
| 0.12 | 0.008 | 0.000 | 0.000 | 0.000 | 0.001 | 0.001 |
| 0.38 | 0.001 | 0.001 | 0.002 | 0.002 | 0.004 | 0.006 |
| 0.62 | 0.002 | 0.007 | 0.009 | 0.013 | 0.016 | 0.023 |
| 0.88 | 0.016 | 0.021 | 0.026 | 0.035 | 0.034 | 0.045 |
| 1.12 | 0.033 | 0.036 | 0.044 | 0.053 | 0.051 | 0.059 |
| 1.38 | 0.047 | 0.048 | 0.060 | 0.064 | 0.065 | 0.068 |
| 1.62 | 0.063 | 0.062 | 0.068 | 0.072 | 0.075 | 0.080 |
| 1.88 | 0.072 | 0.078 | 0.077 | 0.082 | 0.086 | 0.093 |
| 2.12 | 0.083 | 0.092 | 0.093 | 0.095 | 0.098 | 0.107 |
| 2.38 | 0.101 | 0.101 | 0.099 | 0.106 | 0.106 | 0.115 |
| 2.62 | 0.110 | 0.107 | 0.098 | 0.110 | 0.113 | 0.120 |
| 2.88 | 0.119 | 0.118 | 0.111 | 0.118 | 0.132 | 0.136 |
| 3.12 | 0.128 | 0.150 | 0.149 | 0.142 | 0.154 | 0.156 |
| 3.38 | 0.191 | 0.174 | 0.171 | 0.157 | 0.156 | 0.161 |
| 3.62 | 0.155 | 0.141 | 0.147 | 0.144 | 0.141 | 0.151 |
| 3.88 | 0.093 | 0.102 | 0.122 | 0.128 | 0.126 | 0.137 |
| 4.12 | 0.095 | 0.101 | 0.110 | 0.120 | 0.116 | 0.125 |
| 4.38 | 0.099 | 0.105 | 0.097 | 0.108 | 0.107 | 0.109 |
| 4.62 | 0.100 | 0.090 | 0.084 | 0.091 | 0.094 | 0.096 |
| 4.88 | 0.073 | 0.071 | 0.074 | 0.076 | 0.082 | 0.093 |
| 5.12 | 0.061 | 0.061 | 0.062 | 0.065 | 0.072 | 0.095 |
| 5.38 | 0.052 | 0.047 | 0.049 | 0.054 | 0.072 | 0.098 |
| 5.62 | 0.022 | 0.029 | 0.039 | 0.051 | 0.084 | 0.102 |
| 5.88 | 0.016 | 0.024 | 0.037 | 0.057 | 0.098 | 0.109 |
| 6.12 | 0.020 | 0.025 | 0.041 | 0.072 | 0.116 | 0.116 |
| 6.38 | 0.019 | 0.026 | 0.062 | 0.102 | 0.137 | 0.121 |
| 6.62 | 0.006 | 0.055 | 0.110 | 0.144 | 0.154 | 0.126 |
| 6.88 | 0.021 | 0.114 | 0.163 | 0.179 | 0.167 | 0.133 |
| 7.12 | 0.073 | 0.177 | 0.210 | 0.201 | 0.170 | 0.138 |
| 7.38 | 0.191 | 0.251 | 0.235 | 0.205 | 0.160 | 0.138 |
| 7.62 | 0.204 | 0.289 | 0.222 | 0.191 | 0.153 | 0.137 |
| 7.88 | 0.334 | 0.244 | 0.197 | 0.188 | 0.155 | 0.135 |
| 8.12 | 0.328 | 0.190 | 0.203 | 0.183 | 0.148 | 0.123 |
| 8.38 | 0.210 | 0.233 | 0.216 | 0.148 | 0.119 | 0.099 |
| 8.62 | 0.218 | 0.253 | 0.173 | 0.101 | 0.083 | 0.073 |
| 8.88 | 0.370 | 0.168 | 0.101 | 0.065 | 0.057 | 0.052 |
| 9.12 | 0.178 | 0.080 | 0.051 | 0.041 | 0.040 | 0.040 |
| 9.38 | 0.066 | 0.033 | 0.028 | 0.028 | 0.029 | 0.032 |
| 9.62 | 0.013 | 0.014 | 0.017 | 0.021 | 0.022 | 0.025 |
| 9.88 | 0.001 | 0.008 | 0.012 | 0.016 | 0.019 | 0.021 |
| 10.12 | 0.000 | 0.005 | 0.010 | 0.013 | 0.016 | 0.018 |
| 10.38 | 0.000 | 0.004 | 0.008 | 0.011 | 0.014 | 0.017 |
| 10.62 | 0.000 | 0.004 | 0.007 | 0.010 | 0.013 | 0.015 |
| 10.88 | 0.000 | 0.003 | 0.007 | 0.010 | 0.012 | 0.014 |

The spectrum of Rb in 1/THz, smoothed by a Gaussian of σ = 0.15 THz, up to 10.9 THz and without the empty rows:

| THz | Harmonic | 300 K | 550 K | 775 K | 1000 K | 1250 K |
| --- | --- | --- | --- | --- | --- | --- |
| 0.12 | 0.013 | 0.000 | 0.001 | 0.002 | 0.003 | 0.004 |
| 0.38 | 0.001 | 0.003 | 0.005 | 0.009 | 0.015 | 0.021 |
| 0.62 | 0.005 | 0.019 | 0.027 | 0.040 | 0.054 | 0.072 |
| 0.88 | 0.041 | 0.057 | 0.071 | 0.107 | 0.119 | 0.150 |
| 1.12 | 0.087 | 0.107 | 0.133 | 0.191 | 0.212 | 0.247 |
| 1.38 | 0.151 | 0.171 | 0.228 | 0.318 | 0.381 | 0.405 |
| 1.62 | 0.249 | 0.350 | 0.411 | 0.514 | 0.595 | 0.569 |
| 1.88 | 0.522 | 0.637 | 0.630 | 0.644 | 0.661 | 0.596 |
| 2.12 | 0.742 | 0.756 | 0.660 | 0.576 | 0.531 | 0.485 |
| 2.38 | 0.602 | 0.592 | 0.511 | 0.417 | 0.375 | 0.346 |
| 2.62 | 0.403 | 0.366 | 0.349 | 0.283 | 0.257 | 0.244 |
| 2.88 | 0.307 | 0.232 | 0.220 | 0.188 | 0.173 | 0.178 |
| 3.12 | 0.204 | 0.159 | 0.151 | 0.139 | 0.129 | 0.132 |
| 3.38 | 0.142 | 0.113 | 0.122 | 0.112 | 0.099 | 0.102 |
| 3.62 | 0.105 | 0.080 | 0.094 | 0.089 | 0.071 | 0.077 |
| 3.88 | 0.062 | 0.059 | 0.070 | 0.069 | 0.053 | 0.059 |
| 4.12 | 0.064 | 0.053 | 0.057 | 0.054 | 0.042 | 0.050 |
| 4.38 | 0.053 | 0.053 | 0.049 | 0.044 | 0.037 | 0.042 |
| 4.62 | 0.060 | 0.049 | 0.042 | 0.036 | 0.033 | 0.036 |
| 4.88 | 0.055 | 0.039 | 0.035 | 0.030 | 0.027 | 0.030 |
| 5.12 | 0.053 | 0.030 | 0.028 | 0.025 | 0.021 | 0.024 |
| 5.38 | 0.041 | 0.019 | 0.020 | 0.018 | 0.017 | 0.019 |
| 5.62 | 0.008 | 0.010 | 0.014 | 0.013 | 0.014 | 0.015 |
| 5.88 | 0.003 | 0.007 | 0.011 | 0.011 | 0.011 | 0.012 |
| 6.12 | 0.003 | 0.005 | 0.009 | 0.010 | 0.009 | 0.010 |
| 6.38 | 0.002 | 0.004 | 0.007 | 0.008 | 0.008 | 0.009 |
| 6.62 | 0.001 | 0.004 | 0.006 | 0.007 | 0.007 | 0.008 |
| 6.88 | 0.002 | 0.004 | 0.006 | 0.006 | 0.006 | 0.007 |
| 7.12 | 0.002 | 0.004 | 0.005 | 0.005 | 0.005 | 0.006 |
| 7.38 | 0.001 | 0.003 | 0.004 | 0.004 | 0.004 | 0.005 |
| 7.62 | 0.000 | 0.002 | 0.003 | 0.004 | 0.004 | 0.005 |
| 7.88 | 0.000 | 0.002 | 0.003 | 0.003 | 0.003 | 0.004 |
| 8.12 | 0.000 | 0.001 | 0.002 | 0.002 | 0.003 | 0.004 |
| 8.38 | 0.000 | 0.001 | 0.002 | 0.002 | 0.002 | 0.003 |
| 8.62 | 0.000 | 0.001 | 0.002 | 0.002 | 0.002 | 0.002 |
| 8.88 | 0.000 | 0.001 | 0.001 | 0.001 | 0.002 | 0.002 |
| 9.12 | 0.000 | 0.001 | 0.001 | 0.001 | 0.001 | 0.002 |
| 9.38 | 0.000 | 0.000 | 0.001 | 0.001 | 0.001 | 0.001 |
| 9.62 | 0.000 | 0.000 | 0.001 | 0.001 | 0.001 | 0.001 |
| 9.88 | 0.000 | 0.000 | 0.001 | 0.001 | 0.001 | 0.001 |
| 10.12 | 0.000 | 0.000 | 0.000 | 0.001 | 0.001 | 0.001 |
| 10.38 | 0.000 | 0.000 | 0.000 | 0.001 | 0.001 | 0.001 |
| 10.62 | 0.000 | 0.000 | 0.000 | 0.000 | 0.001 | 0.001 |
| 10.88 | 0.000 | 0.000 | 0.000 | 0.000 | 0.000 | 0.001 |

The spectrum of Tl in 1/THz, smoothed by a Gaussian of σ = 0.15 THz, up to 10.9 THz and without the empty rows:

| THz | Harmonic | 300 K | 550 K | 775 K | 1000 K | 1250 K |
| --- | --- | --- | --- | --- | --- | --- |
| 0.12 | 0.031 | 0.002 | 0.005 | 0.009 | 0.017 | 0.022 |
| 0.38 | 0.003 | 0.032 | 0.050 | 0.076 | 0.138 | 0.159 |
| 0.62 | 0.063 | 0.288 | 0.311 | 0.421 | 0.555 | 0.583 |
| 0.88 | 0.576 | 0.819 | 0.820 | 0.973 | 0.975 | 1.026 |
| 1.12 | 1.202 | 1.112 | 1.101 | 1.051 | 0.925 | 0.957 |
| 1.38 | 1.091 | 0.850 | 0.830 | 0.639 | 0.575 | 0.534 |
| 1.62 | 0.530 | 0.409 | 0.381 | 0.297 | 0.277 | 0.233 |
| 1.88 | 0.146 | 0.157 | 0.148 | 0.145 | 0.139 | 0.118 |
| 2.12 | 0.075 | 0.080 | 0.086 | 0.094 | 0.093 | 0.077 |
| 2.38 | 0.060 | 0.058 | 0.059 | 0.066 | 0.066 | 0.056 |
| 2.62 | 0.043 | 0.041 | 0.040 | 0.046 | 0.046 | 0.043 |
| 2.88 | 0.034 | 0.031 | 0.029 | 0.034 | 0.033 | 0.032 |
| 3.12 | 0.025 | 0.023 | 0.024 | 0.027 | 0.026 | 0.025 |
| 3.38 | 0.021 | 0.018 | 0.019 | 0.021 | 0.020 | 0.019 |
| 3.62 | 0.015 | 0.014 | 0.016 | 0.016 | 0.017 | 0.016 |
| 3.88 | 0.012 | 0.011 | 0.013 | 0.014 | 0.014 | 0.013 |
| 4.12 | 0.010 | 0.009 | 0.011 | 0.011 | 0.012 | 0.011 |
| 4.38 | 0.008 | 0.008 | 0.009 | 0.009 | 0.010 | 0.009 |
| 4.62 | 0.007 | 0.007 | 0.007 | 0.007 | 0.008 | 0.008 |
| 4.88 | 0.005 | 0.005 | 0.006 | 0.006 | 0.007 | 0.007 |
| 5.12 | 0.004 | 0.004 | 0.005 | 0.005 | 0.005 | 0.006 |
| 5.38 | 0.002 | 0.003 | 0.004 | 0.004 | 0.004 | 0.004 |
| 5.62 | 0.000 | 0.002 | 0.003 | 0.003 | 0.004 | 0.004 |
| 5.88 | 0.000 | 0.001 | 0.002 | 0.003 | 0.003 | 0.004 |
| 6.12 | 0.000 | 0.001 | 0.002 | 0.002 | 0.003 | 0.003 |
| 6.38 | 0.000 | 0.001 | 0.002 | 0.002 | 0.003 | 0.003 |
| 6.62 | 0.000 | 0.001 | 0.001 | 0.002 | 0.002 | 0.003 |
| 6.88 | 0.000 | 0.001 | 0.001 | 0.002 | 0.002 | 0.002 |
| 7.12 | 0.000 | 0.001 | 0.001 | 0.001 | 0.002 | 0.002 |
| 7.38 | 0.000 | 0.001 | 0.001 | 0.001 | 0.002 | 0.002 |
| 7.62 | 0.000 | 0.001 | 0.001 | 0.001 | 0.001 | 0.001 |
| 7.88 | 0.000 | 0.001 | 0.001 | 0.001 | 0.001 | 0.001 |
| 8.12 | 0.000 | 0.001 | 0.001 | 0.001 | 0.001 | 0.001 |
| 8.38 | 0.000 | 0.001 | 0.001 | 0.001 | 0.001 | 0.001 |
| 8.62 | 0.000 | 0.001 | 0.001 | 0.001 | 0.001 | 0.001 |
| 8.88 | 0.001 | 0.000 | 0.000 | 0.000 | 0.001 | 0.001 |

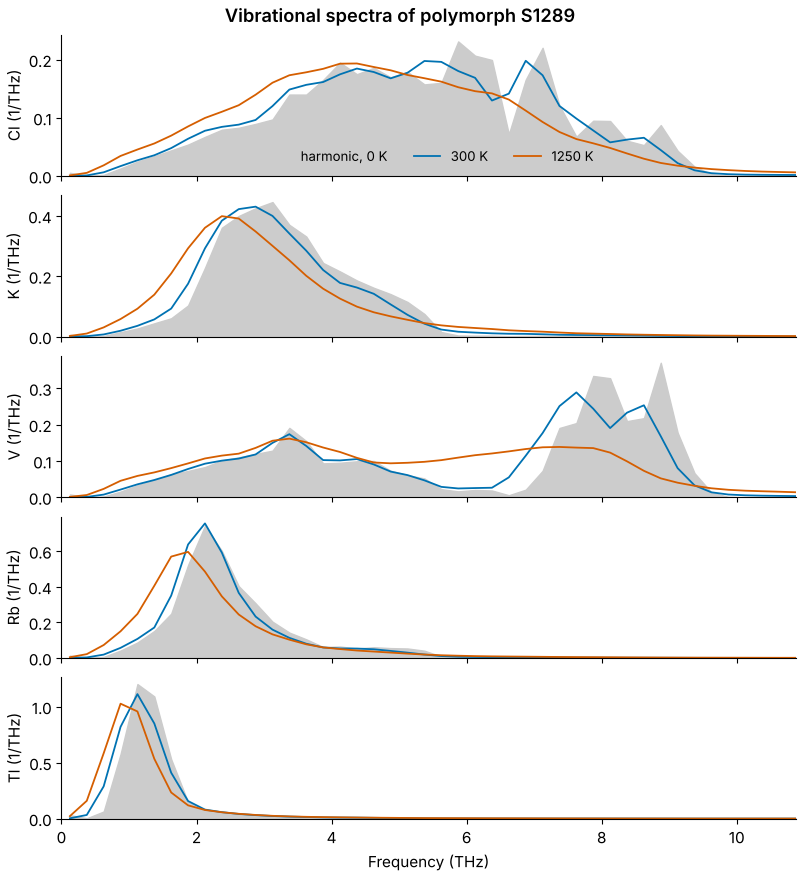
Each element's vibrational spectrum in polymorph S1289, from its velocities at 300 and 1250 K, over the harmonic spectrum of the same box at 0 K (grey). Each curve has an area of 1.

Each element's mean frequency is the first moment of its spectrum before smoothing, from 0.2 THz to a quarter above the highest harmonic mode. Broad tails count in it, so it can rise while the peaks fall. The table has it in THz, with the error from the scatter between parts of the run, and its change from the harmonic one.

| Element | Harmonic | 300 K | 550 K | 775 K | 1000 K | 1250 K |
| --- | --- | --- | --- | --- | --- | --- |
| Cl | 5.30 | 5.19 ± 0.02 (−2.2%) | 5.11 ± 0.01 (−3.7%) | 4.98 ± 0.01 (−6.0%) | 4.86 ± 0.02 (−8.4%) | 4.77 ± 0.02 (−10.2%) |
| K | 3.30 | 3.22 ± 0.02 (−2.2%) | 3.26 ± 0.04 (−1.1%) | 3.16 ± 0.02 (−4.2%) | 3.09 ± 0.01 (−6.3%) | 3.06 ± 0.02 (−7.2%) |
| V | 6.08 | 5.90 ± 0.05 (−3.0%) | 5.74 ± 0.04 (−5.6%) | 5.55 ± 0.02 (−8.7%) | 5.42 ± 0.05 (−10.9%) | 5.24 ± 0.04 (−13.9%) |
| Rb | 2.53 | 2.42 ± 0.03 (−4.0%) | 2.42 ± 0.03 (−4.3%) | 2.32 ± 0.03 (−8.1%) | 2.24 ± 0.01 (−11.5%) | 2.25 ± 0.02 (−11.0%) |
| Tl | 1.38 | 1.32 ± 0.01 (−4.1%) | 1.33 ± 0.02 (−3.6%) | 1.29 ± 0.03 (−6.2%) | 1.26 ± 0.01 (−8.1%) | 1.23 ± 0.01 (−10.4%) |

In the runs beside the melt the potential warned, for 2% of the configurations, that its answers are less reliable.

## Valence photoemission of KRbTlV3Cl9, polymorph S1289

An X-ray ejects a valence electron from close to a nucleus, where its orbital is much as in the free atom. So the spectrum is the density of filled states, with each element's s, p, d and f parts weighted by that atomic shell's cross-section: I(E) = Σ (σ/s) × D(E), with s the share that is explained below. The weights fall at different rates as the photons harden, so two photon energies tell the orbitals apart.

The states are from r²SCAN+U, at a cutoff of 500 eV, on the structure that r²SCAN+rVV10 relaxed, and are repeated in LAK, a meta-GGA of another design, for an error bar. Their energies are Kohn–Sham levels, which put localised bands at too small a binding energy. Spin–orbit splitting, satellites, lifetimes and the angle of emission are left out. Spectra are broadened to 0.6 eV at half height.

A cross-section is for a whole electron, while D(E) counts only the part of each state that lies inside the atoms' spheres. So each cross-section is divided by the share of the free atom's orbital that lies inside the same sphere. That is rough where the share is small, as for a cation's empty outer shells.

Nothing bound by more than 34 eV is shown.

Polymorph S1289 has the space group P1 and 60 atoms in its cell.

Spins in S1289 are parallel (ferromagnetic), as relaxed, which need not be the lowest order; in KVCl3 are parallel (ferromagnetic), as relaxed, which need not be the lowest order; in RbVCl3 are parallel (ferromagnetic), as relaxed, which need not be the lowest order; in TlVCl3 are parallel (ferromagnetic), as relaxed, which need not be the lowest order. U − J is 1 eV on V (set by HSE06's moment), in r²SCAN and LAK alike. The orbitals' filling isn't controlled, so a shell that can be filled in several ways need not be in the lowest, or in the same one in every run.

For reference, KVCl3, RbVCl3 and TlVCl3 are relaxed in the same way and put through the same calculation. They made up the lowest mixture of competing phases at 0 K in the learned potential of the structure search. DFT may favour another mixture, so a sample that split could hold other phases, with other spectra.

The cross-sections are calculated for free atoms in their ground configurations, in the Hartree–Fock–Slater model, without relativity. For each electron of a shell l they are σ = (4π²αω/3)[l R(l − 1)² + (l + 1) R(l + 1)²]/(2l + 1), with R the radial dipole integral to the continuum. Each orbital is given the cross-section of the element's outermost shell of that kind. Where the filled s or p shell beneath is in the valence too, states within 6 eV of that deep band's peak are given the deep shell's cross-section instead. A d or f part with no such shell in the valence is mostly the neighbours' tails, and gets no weight.

| Shell | Level in the free atom (eV) | Barns per electron at 1.5 keV | Barns per electron at 6 keV | Radius set for the sphere (Å) | Share inside it |
| --- | --- | --- | --- | --- | --- |
| Cl 3s | -24.7 | 1230 | 44.4 | 1.1 | 0.851 |
| Cl 3p | -12.3 | 378 | 3.89 | 1.1 | 0.719 |
| K 4s | -4.2 | 92.7 | 3.65 | 1.45 | 0.0918 |
| K 3s | -40.2 | 1890 | 75.2 | 1.45 | 0.992 |
| K 4p | -2.7 | 19.1 | 0.226 | 1.45 | 0.0236 |
| K 3p | -23.6 | 799 | 9.34 | 1.45 | 0.975 |
| V 4s | -6.6 | 262 | 11.9 | 1.45 | 0.361 |
| V 4p | -3.5 | 66.4 | 1 | 1.45 | 0.122 |
| V 3d | -9.8 | 137 | 0.454 | 1.45 | 0.957 |
| Rb 5s | -4.0 | 94.8 | 5.84 | 1.45 | 0.0643 |
| Rb 4s | -35.6 | 1690 | 105 | 1.45 | 0.981 |
| Rb 5p | -2.5 | 39.7 | 1.16 | 1.45 | 0.0171 |
| Rb 4p | -20.1 | 1380 | 40.5 | 1.45 | 0.94 |
| Tl 6s | -10.0 | 470 | 36.6 | 1.45 | 0.576 |
| Tl 5d | -24.0 | 3410 | 132 | 1.45 | 0.985 |
| K 3d | -1.8 | 2.96 | 0.00784 | 1.45 | 0.185 |
| Tl 6p | -4.6 | 237 | 17.1 | 1.45 | 0.273 |

### KRbTlV3Cl9, polymorph S1289

In r²SCAN+U, on a 3×3×2 mesh, the highest filled level is at 3.6129 eV. The settings and the last cycles are below, and then, as a sample of VASP's projections, those of the highest filled band of spin up at the first k-point. The atoms are 36 Cl, 4 K, 12 V, 4 Rb, 4 Tl, in that order.

```
ENCUT = 500
ISMEAR = 0
SIGMA = 0.03
ISPIN = 2
LDAU = True
LDAUL = -1 -1 2 -1 -1
LDAUU = 0.0 0.0 1.0 0.0 0.0
METAGGA = R2SCAN
LORBIT = 1
RWIGS = 1.1 1.45 1.45 1.45 1.45

       N       E                     dE             d eps       ncg     rms          rms(c)
DAV:  25    -0.824232256210E+03    0.77571E-04   -0.34779E-04 14504   0.872E-02    0.484E-01
DAV:  26    -0.824232231643E+03    0.24567E-04   -0.18344E-04 12752   0.794E-02
   1 F= -.82423223E+03 E0= -.82423223E+03  d E =-.102016E-31  mag=    36.0024

band   288 # energy    3.60960651 # occ.  1.00000000
ion      s     py     pz     px    dxy    dyz    dz2    dxz  x2-y2  fy3x2   fxyz   fyz2    fz3   fxz2   fzx2    fx3    tot
    1  0.000  0.000  0.000  0.001  0.000  0.000  0.000  0.000  0.000  0.000  0.000  0.000  0.000  0.000  0.000  0.000  0.001
    2  0.000  0.000  0.000  0.000  0.000  0.000  0.000  0.000  0.000  0.000  0.000  0.000  0.000  0.000  0.000  0.000  0.001
    3  0.000  0.000  0.000  0.000  0.000  0.000  0.000  0.000  0.000  0.000  0.000  0.000  0.000  0.000  0.000  0.000  0.000
    4  0.000  0.000  0.001  0.001  0.000  0.000  0.000  0.000  0.000  0.000  0.000  0.000  0.000  0.000  0.000  0.000  0.001
    5  0.000  0.000  0.001  0.000  0.000  0.000  0.000  0.000  0.000  0.000  0.000  0.000  0.000  0.000  0.000  0.000  0.002
    6  0.000  0.000  0.006  0.002  0.000  0.000  0.000  0.000  0.000  0.000  0.000  0.000  0.000  0.000  0.000  0.000  0.008
    7  0.000  0.000  0.000  0.000  0.000  0.000  0.000  0.000  0.000  0.000  0.000  0.000  0.000  0.000  0.000  0.000  0.000
    8  0.000  0.000  0.004  0.001  0.000  0.000  0.000  0.000  0.000  0.000  0.000  0.000  0.000  0.000  0.000  0.000  0.004
    9  0.000  0.000  0.000  0.002  0.000  0.000  0.000  0.000  0.000  0.000  0.000  0.000  0.000  0.000  0.000  0.000  0.002
   10  0.000  0.000  0.000  0.001  0.000  0.000  0.000  0.000  0.000  0.000  0.000  0.000  0.000  0.000  0.000  0.000  0.001
   11  0.000  0.000  0.000  0.002  0.000  0.000  0.000  0.000  0.000  0.000  0.000  0.000  0.000  0.000  0.000  0.000  0.002
   12  0.000  0.003  0.001  0.001  0.000  0.000  0.000  0.000  0.000  0.000  0.000  0.000  0.000  0.000  0.000  0.000  0.005
   13  0.000  0.000  0.000  0.000  0.000  0.000  0.000  0.000  0.000  0.000  0.000  0.000  0.000  0.000  0.000  0.000  0.001
   14  0.000  0.000  0.000  0.001  0.000  0.000  0.000  0.000  0.000  0.000  0.000  0.000  0.000  0.000  0.000  0.000  0.001
   15  0.000  0.000  0.001  0.001  0.000  0.000  0.000  0.000  0.000  0.000  0.000  0.000  0.000  0.000  0.000  0.000  0.001
   16  0.000  0.000  0.000  0.000  0.000  0.000  0.000  0.000  0.000  0.000  0.000  0.000  0.000  0.000  0.000  0.000  0.001
   17  0.000  0.000  0.008  0.003  0.000  0.000  0.000  0.000  0.000  0.000  0.000  0.000  0.000  0.000  0.000  0.000  0.012
   18  0.000  0.000  0.001  0.000  0.000  0.000  0.000  0.000  0.000  0.000  0.000  0.000  0.000  0.000  0.000  0.000  0.001
   19  0.000  0.000  0.001  0.001  0.000  0.000  0.000  0.000  0.000  0.000  0.000  0.000  0.000  0.000  0.000  0.000  0.002
   20  0.000  0.000  0.001  0.000  0.000  0.000  0.000  0.000  0.000  0.000  0.000  0.000  0.000  0.000  0.000  0.000  0.001
   21  0.000  0.000  0.000  0.000  0.000  0.000  0.000  0.000  0.000  0.000  0.000  0.000  0.000  0.000  0.000  0.000  0.000
   22  0.000  0.000  0.000  0.003  0.000  0.000  0.000  0.000  0.000  0.000  0.000  0.000  0.000  0.000  0.000  0.000  0.004
   23  0.000  0.001  0.000  0.000  0.000  0.000  0.000  0.000  0.000  0.000  0.000  0.000  0.000  0.000  0.000  0.000  0.002
   24  0.000  0.000  0.001  0.003  0.000  0.000  0.000  0.000  0.000  0.000  0.000  0.000  0.000  0.000  0.000  0.000  0.004
   25  0.000  0.000  0.001  0.001  0.000  0.000  0.000  0.000  0.000  0.000  0.000  0.000  0.000  0.000  0.000  0.000  0.002
   26  0.000  0.000  0.000  0.001  0.000  0.000  0.000  0.000  0.000  0.000  0.000  0.000  0.000  0.000  0.000  0.000  0.002
   27  0.000  0.000  0.000  0.001  0.000  0.000  0.000  0.000  0.000  0.000  0.000  0.000  0.000  0.000  0.000  0.000  0.001
   28  0.000  0.000  0.000  0.000  0.000  0.000  0.000  0.000  0.000  0.000  0.000  0.000  0.000  0.000  0.000  0.000  0.001
   29  0.000  0.000  0.000  0.000  0.000  0.000  0.000  0.000  0.000  0.000  0.000  0.000  0.000  0.000  0.000  0.000  0.001
   30  0.000  0.000  0.000  0.000  0.000  0.000  0.000  0.000  0.000  0.000  0.000  0.000  0.000  0.000  0.000  0.000  0.000
   31  0.000  0.000  0.002  0.001  0.000  0.000  0.000  0.000  0.000  0.000  0.000  0.000  0.000  0.000  0.000  0.000  0.004
   32  0.000  0.000  0.001  0.000  0.000  0.000  0.000  0.000  0.000  0.000  0.000  0.000  0.000  0.000  0.000  0.000  0.002
   33  0.000  0.002  0.000  0.001  0.000  0.000  0.000  0.000  0.000  0.000  0.000  0.000  0.000  0.000  0.000  0.000  0.003
   34  0.000  0.004  0.002  0.004  0.000  0.000  0.000  0.000  0.000  0.000  0.000  0.000  0.000  0.000  0.000  0.000  0.010
   35  0.000  0.000  0.000  0.000  0.000  0.000  0.000  0.000  0.000  0.000  0.000  0.000  0.000  0.000  0.000  0.000  0.001
   36  0.000  0.000  0.000  0.002  0.000  0.000  0.000  0.000  0.000  0.000  0.000  0.000  0.000  0.000  0.000  0.000  0.002
   37  0.000  0.000  0.000  0.000  0.000  0.000  0.000  0.000  0.000  0.000  0.000  0.000  0.000  0.000  0.000  0.000  0.000
   38  0.000  0.000  0.000  0.000  0.000  0.000  0.000  0.000  0.000  0.000  0.000  0.000  0.000  0.000  0.000  0.000  0.000
   39  0.000  0.000  0.000  0.000  0.000  0.000  0.000  0.000  0.000  0.000  0.000  0.000  0.000  0.000  0.000  0.000  0.000
   40  0.000  0.000  0.000  0.000  0.000  0.000  0.000  0.000  0.000  0.000  0.000  0.000  0.000  0.000  0.000  0.000  0.000
   41  0.000  0.000  0.000  0.000  0.011  0.024  0.019  0.004  0.000  0.000  0.000  0.000  0.000  0.000  0.000  0.000  0.058
   42  0.000  0.000  0.000  0.000  0.001  0.001  0.021  0.026  0.009  0.000  0.000  0.000  0.000  0.000  0.000  0.000  0.058
   43  0.000  0.000  0.000  0.000  0.003  0.000  0.018  0.015  0.007  0.000  0.000  0.000  0.000  0.000  0.000  0.000  0.043
   44  0.000  0.000  0.000  0.000  0.001  0.002  0.019  0.021  0.014  0.000  0.000  0.000  0.000  0.000  0.000  0.000  0.058
   45  0.000  0.000  0.000  0.000  0.001  0.002  0.016  0.016  0.009  0.000  0.000  0.000  0.000  0.000  0.000  0.000  0.045
   46  0.000  0.000  0.000  0.000  0.007  0.011  0.014  0.006  0.001  0.000  0.000  0.000  0.000  0.000  0.000  0.000  0.040
   47  0.000  0.000  0.000  0.000  0.004  0.000  0.040  0.035  0.017  0.000  0.000  0.000  0.000  0.000  0.000  0.000  0.096
   48  0.000  0.000  0.000  0.000  0.001  0.001  0.003  0.004  0.002  0.000  0.000  0.000  0.000  0.000  0.000  0.000  0.010
   49  0.000  0.000  0.000  0.000  0.007  0.001  0.024  0.018  0.010  0.000  0.000  0.000  0.000  0.000  0.000  0.000  0.062
   50  0.000  0.000  0.000  0.000  0.007  0.008  0.023  0.017  0.004  0.000  0.000  0.000  0.000  0.000  0.000  0.000  0.060
   51  0.000  0.000  0.000  0.000  0.028  0.055  0.071  0.024  0.002  0.000  0.000  0.000  0.000  0.000  0.000  0.000  0.180
   52  0.001  0.000  0.000  0.000  0.023  0.042  0.028  0.006  0.001  0.000  0.000  0.000  0.000  0.000  0.000  0.000  0.101
   53  0.000  0.000  0.000  0.000  0.000  0.000  0.000  0.000  0.000  0.000  0.000  0.000  0.000  0.000  0.000  0.000  0.000
   54  0.000  0.000  0.000  0.000  0.000  0.000  0.000  0.000  0.000  0.000  0.000  0.000  0.000  0.000  0.000  0.000  0.000
   55  0.000  0.000  0.000  0.000  0.000  0.000  0.000  0.000  0.000  0.000  0.000  0.000  0.000  0.000  0.000  0.000  0.000
   56  0.000  0.000  0.000  0.000  0.000  0.000  0.000  0.000  0.000  0.000  0.000  0.000  0.000  0.000  0.000  0.000  0.000
   57  0.006  0.000  0.000  0.000  0.000  0.000  0.000  0.000  0.000  0.000  0.000  0.000  0.000  0.000  0.000  0.000  0.007
   58  0.002  0.000  0.000  0.000  0.000  0.000  0.000  0.000  0.000  0.000  0.000  0.000  0.000  0.000  0.000  0.000  0.002
   59  0.004  0.000  0.000  0.000  0.000  0.000  0.000  0.000  0.000  0.000  0.000  0.000  0.000  0.000  0.000  0.000  0.004
   60  0.003  0.000  0.000  0.000  0.000  0.000  0.000  0.000  0.000  0.000  0.000  0.000  0.000  0.000  0.000  0.000  0.003
tot    0.019  0.015  0.035  0.033  0.094  0.147  0.299  0.194  0.077  0.000  0.000  0.000  0.000  0.000  0.000  0.000  0.914
```

In LAK+U, on a 3×3×2 mesh, the highest filled level is at 3.5590 eV. The settings and the last cycles are below, and then, as a sample of VASP's projections, those of the highest filled band of spin up at the first k-point. The atoms are 36 Cl, 4 K, 12 V, 4 Rb, 4 Tl, in that order.

```
ENCUT = 500
ISMEAR = 0
SIGMA = 0.03
ISPIN = 2
LDAU = True
LDAUL = -1 -1 2 -1 -1
LDAUU = 0.0 0.0 1.0 0.0 0.0
METAGGA = LAK
LORBIT = 1
RWIGS = 1.1 1.45 1.45 1.45 1.45

       N       E                     dE             d eps       ncg     rms          rms(c)
DAV:  21     0.169318966298E+03    0.16106E-03   -0.48082E-04 16032   0.101E-01    0.457E-02
DAV:  22     0.169319015032E+03    0.48734E-04   -0.49366E-04 16792   0.101E-01
   1 F= 0.16931902E+03 E0= 0.16931902E+03  d E =-.584974E-46  mag=    36.0011

band   288 # energy    3.55644826 # occ.  1.00000000
ion      s     py     pz     px    dxy    dyz    dz2    dxz  x2-y2  fy3x2   fxyz   fyz2    fz3   fxz2   fzx2    fx3    tot
    1  0.000  0.000  0.000  0.001  0.000  0.000  0.000  0.000  0.000  0.000  0.000  0.000  0.000  0.000  0.000  0.000  0.001
    2  0.000  0.000  0.000  0.000  0.000  0.000  0.000  0.000  0.000  0.000  0.000  0.000  0.000  0.000  0.000  0.000  0.001
    3  0.000  0.000  0.000  0.000  0.000  0.000  0.000  0.000  0.000  0.000  0.000  0.000  0.000  0.000  0.000  0.000  0.000
    4  0.000  0.000  0.001  0.001  0.000  0.000  0.000  0.000  0.000  0.000  0.000  0.000  0.000  0.000  0.000  0.000  0.001
    5  0.000  0.000  0.002  0.000  0.000  0.000  0.000  0.000  0.000  0.000  0.000  0.000  0.000  0.000  0.000  0.000  0.002
    6  0.000  0.000  0.006  0.002  0.000  0.000  0.000  0.000  0.000  0.000  0.000  0.000  0.000  0.000  0.000  0.000  0.008
    7  0.000  0.000  0.000  0.000  0.000  0.000  0.000  0.000  0.000  0.000  0.000  0.000  0.000  0.000  0.000  0.000  0.000
    8  0.000  0.000  0.004  0.001  0.000  0.000  0.000  0.000  0.000  0.000  0.000  0.000  0.000  0.000  0.000  0.000  0.004
    9  0.000  0.000  0.000  0.002  0.000  0.000  0.000  0.000  0.000  0.000  0.000  0.000  0.000  0.000  0.000  0.000  0.002
   10  0.000  0.000  0.000  0.001  0.000  0.000  0.000  0.000  0.000  0.000  0.000  0.000  0.000  0.000  0.000  0.000  0.001
   11  0.000  0.000  0.000  0.002  0.000  0.000  0.000  0.000  0.000  0.000  0.000  0.000  0.000  0.000  0.000  0.000  0.003
   12  0.000  0.003  0.001  0.001  0.000  0.000  0.000  0.000  0.000  0.000  0.000  0.000  0.000  0.000  0.000  0.000  0.005
   13  0.000  0.000  0.000  0.000  0.000  0.000  0.000  0.000  0.000  0.000  0.000  0.000  0.000  0.000  0.000  0.000  0.001
   14  0.000  0.000  0.000  0.001  0.000  0.000  0.000  0.000  0.000  0.000  0.000  0.000  0.000  0.000  0.000  0.000  0.001
   15  0.000  0.000  0.001  0.001  0.000  0.000  0.000  0.000  0.000  0.000  0.000  0.000  0.000  0.000  0.000  0.000  0.001
   16  0.000  0.000  0.000  0.000  0.000  0.000  0.000  0.000  0.000  0.000  0.000  0.000  0.000  0.000  0.000  0.000  0.001
   17  0.000  0.000  0.008  0.003  0.000  0.000  0.000  0.000  0.000  0.000  0.000  0.000  0.000  0.000  0.000  0.000  0.012
   18  0.000  0.000  0.001  0.000  0.000  0.000  0.000  0.000  0.000  0.000  0.000  0.000  0.000  0.000  0.000  0.000  0.001
   19  0.000  0.000  0.001  0.001  0.000  0.000  0.000  0.000  0.000  0.000  0.000  0.000  0.000  0.000  0.000  0.000  0.002
   20  0.000  0.000  0.001  0.000  0.000  0.000  0.000  0.000  0.000  0.000  0.000  0.000  0.000  0.000  0.000  0.000  0.001
   21  0.000  0.000  0.000  0.000  0.000  0.000  0.000  0.000  0.000  0.000  0.000  0.000  0.000  0.000  0.000  0.000  0.000
   22  0.000  0.000  0.000  0.003  0.000  0.000  0.000  0.000  0.000  0.000  0.000  0.000  0.000  0.000  0.000  0.000  0.004
   23  0.000  0.001  0.000  0.000  0.000  0.000  0.000  0.000  0.000  0.000  0.000  0.000  0.000  0.000  0.000  0.000  0.002
   24  0.000  0.000  0.001  0.003  0.000  0.000  0.000  0.000  0.000  0.000  0.000  0.000  0.000  0.000  0.000  0.000  0.004
   25  0.000  0.000  0.001  0.001  0.000  0.000  0.000  0.000  0.000  0.000  0.000  0.000  0.000  0.000  0.000  0.000  0.002
   26  0.000  0.000  0.000  0.001  0.000  0.000  0.000  0.000  0.000  0.000  0.000  0.000  0.000  0.000  0.000  0.000  0.002
   27  0.000  0.000  0.000  0.001  0.000  0.000  0.000  0.000  0.000  0.000  0.000  0.000  0.000  0.000  0.000  0.000  0.001
   28  0.000  0.000  0.000  0.000  0.000  0.000  0.000  0.000  0.000  0.000  0.000  0.000  0.000  0.000  0.000  0.000  0.000
   29  0.000  0.000  0.000  0.000  0.000  0.000  0.000  0.000  0.000  0.000  0.000  0.000  0.000  0.000  0.000  0.000  0.001
   30  0.000  0.000  0.000  0.000  0.000  0.000  0.000  0.000  0.000  0.000  0.000  0.000  0.000  0.000  0.000  0.000  0.000
   31  0.000  0.000  0.002  0.001  0.000  0.000  0.000  0.000  0.000  0.000  0.000  0.000  0.000  0.000  0.000  0.000  0.004
   32  0.000  0.000  0.001  0.000  0.000  0.000  0.000  0.000  0.000  0.000  0.000  0.000  0.000  0.000  0.000  0.000  0.002
   33  0.000  0.002  0.000  0.000  0.000  0.000  0.000  0.000  0.000  0.000  0.000  0.000  0.000  0.000  0.000  0.000  0.003
   34  0.000  0.004  0.002  0.004  0.000  0.000  0.000  0.000  0.000  0.000  0.000  0.000  0.000  0.000  0.000  0.000  0.010
   35  0.000  0.000  0.000  0.000  0.000  0.000  0.000  0.000  0.000  0.000  0.000  0.000  0.000  0.000  0.000  0.000  0.001
   36  0.000  0.000  0.000  0.001  0.000  0.000  0.000  0.000  0.000  0.000  0.000  0.000  0.000  0.000  0.000  0.000  0.002
   37  0.000  0.000  0.000  0.000  0.000  0.000  0.000  0.000  0.000  0.000  0.000  0.000  0.000  0.000  0.000  0.000  0.000
   38  0.000  0.000  0.000  0.000  0.000  0.000  0.000  0.000  0.000  0.000  0.000  0.000  0.000  0.000  0.000  0.000  0.000
   39  0.000  0.000  0.000  0.000  0.000  0.000  0.000  0.000  0.000  0.000  0.000  0.000  0.000  0.000  0.000  0.000  0.000
   40  0.000  0.000  0.000  0.000  0.000  0.000  0.000  0.000  0.000  0.000  0.000  0.000  0.000  0.000  0.000  0.000  0.000
   41  0.000  0.000  0.000  0.000  0.011  0.023  0.017  0.003  0.000  0.000  0.000  0.000  0.000  0.000  0.000  0.000  0.055
   42  0.000  0.000  0.000  0.000  0.001  0.001  0.022  0.027  0.009  0.000  0.000  0.000  0.000  0.000  0.000  0.000  0.060
   43  0.000  0.000  0.000  0.000  0.003  0.000  0.019  0.015  0.007  0.000  0.000  0.000  0.000  0.000  0.000  0.000  0.045
   44  0.000  0.000  0.000  0.000  0.001  0.002  0.018  0.021  0.014  0.000  0.000  0.000  0.000  0.000  0.000  0.000  0.057
   45  0.000  0.000  0.000  0.000  0.001  0.002  0.015  0.015  0.009  0.000  0.000  0.000  0.000  0.000  0.000  0.000  0.043
   46  0.000  0.000  0.000  0.000  0.008  0.011  0.015  0.007  0.001  0.000  0.000  0.000  0.000  0.000  0.000  0.000  0.041
   47  0.000  0.000  0.000  0.000  0.004  0.000  0.041  0.036  0.018  0.000  0.000  0.000  0.000  0.000  0.000  0.000  0.100
   48  0.000  0.000  0.000  0.000  0.001  0.001  0.003  0.003  0.002  0.000  0.000  0.000  0.000  0.000  0.000  0.000  0.010
   49  0.000  0.000  0.000  0.000  0.007  0.001  0.023  0.016  0.010  0.000  0.000  0.000  0.000  0.000  0.000  0.000  0.057
   50  0.000  0.000  0.000  0.000  0.007  0.008  0.022  0.017  0.004  0.000  0.000  0.000  0.000  0.000  0.000  0.000  0.058
   51  0.000  0.000  0.000  0.000  0.029  0.057  0.074  0.025  0.002  0.000  0.000  0.000  0.000  0.000  0.000  0.000  0.188
   52  0.001  0.000  0.000  0.000  0.023  0.042  0.028  0.005  0.001  0.000  0.000  0.000  0.000  0.000  0.000  0.000  0.099
   53  0.000  0.000  0.000  0.000  0.000  0.000  0.000  0.000  0.000  0.000  0.000  0.000  0.000  0.000  0.000  0.000  0.000
   54  0.000  0.000  0.000  0.000  0.000  0.000  0.000  0.000  0.000  0.000  0.000  0.000  0.000  0.000  0.000  0.000  0.000
   55  0.000  0.000  0.000  0.000  0.000  0.000  0.000  0.000  0.000  0.000  0.000  0.000  0.000  0.000  0.000  0.000  0.000
   56  0.000  0.000  0.000  0.000  0.000  0.000  0.000  0.000  0.000  0.000  0.000  0.000  0.000  0.000  0.000  0.000  0.000
   57  0.007  0.000  0.000  0.000  0.000  0.000  0.000  0.000  0.000  0.000  0.000  0.000  0.000  0.000  0.000  0.000  0.007
   58  0.002  0.000  0.000  0.000  0.000  0.000  0.000  0.000  0.000  0.000  0.000  0.000  0.000  0.000  0.000  0.000  0.002
   59  0.004  0.000  0.000  0.000  0.000  0.000  0.000  0.000  0.000  0.000  0.000  0.000  0.000  0.000  0.000  0.000  0.004
   60  0.003  0.000  0.000  0.000  0.000  0.000  0.000  0.000  0.000  0.000  0.000  0.000  0.000  0.000  0.000  0.000  0.004
tot    0.020  0.015  0.034  0.033  0.094  0.150  0.299  0.192  0.078  0.000  0.000  0.000  0.000  0.000  0.000  0.000  0.915
```

The filled states of r²SCAN+U, per eV and atom, summed from VASP's projections with a Gaussian of standard deviation 0.15 eV, and the two spectra in barns per eV and atom, are below. Rows with next to no filled states are left out.

| Binding energy (eV) | Cl s | Cl p | Cl d | K s | K p | V s | V p | V d | V f | Rb s | Rb p | Tl s | Tl d | At 1.5 keV | At 6 keV |
| --- | --- | --- | --- | --- | --- | --- | --- | --- | --- | --- | --- | --- | --- | --- | --- |
| -0.4 | 0.000 | 0.000 | 0.000 | 0.000 | 0.000 | 0.000 | 0.000 | 0.002 | 0.000 | 0.000 | 0.000 | 0.000 | 0.000 | 8.34 | 0.0561 |
| -0.2 | 0.000 | 0.005 | 0.000 | 0.000 | 0.000 | 0.000 | 0.000 | 0.058 | 0.000 | 0.000 | 0.000 | 0.000 | 0.000 | 33.3 | 0.215 |
| 0.0 | 0.000 | 0.031 | 0.001 | 0.000 | 0.000 | 0.001 | 0.000 | 0.415 | 0.000 | 0.000 | 0.000 | 0.001 | 0.000 | 79 | 0.491 |
| 0.2 | 0.000 | 0.059 | 0.004 | 0.000 | 0.000 | 0.001 | 0.001 | 0.847 | 0.000 | 0.000 | 0.000 | 0.001 | 0.000 | 116 | 0.703 |
| 0.4 | 0.000 | 0.051 | 0.005 | 0.000 | 0.000 | 0.002 | 0.001 | 0.725 | 0.000 | 0.000 | 0.000 | 0.001 | 0.000 | 111 | 0.665 |
| 0.6 | 0.000 | 0.025 | 0.004 | 0.000 | 0.000 | 0.002 | 0.000 | 0.351 | 0.000 | 0.000 | 0.000 | 0.000 | 0.000 | 70.9 | 0.43 |
| 0.8 | 0.000 | 0.005 | 0.001 | 0.000 | 0.000 | 0.001 | 0.000 | 0.075 | 0.000 | 0.000 | 0.000 | 0.000 | 0.000 | 30.3 | 0.189 |
| 1.0 | 0.000 | 0.000 | 0.000 | 0.000 | 0.000 | 0.000 | 0.000 | 0.005 | 0.000 | 0.000 | 0.000 | 0.000 | 0.000 | 8.41 | 0.0544 |
| 1.6 | 0.000 | 0.002 | 0.000 | 0.000 | 0.000 | 0.000 | 0.000 | 0.000 | 0.000 | 0.000 | 0.000 | 0.001 | 0.000 | 10.2 | 0.412 |
| 1.8 | 0.000 | 0.021 | 0.000 | 0.000 | 0.000 | 0.000 | 0.000 | 0.001 | 0.000 | 0.000 | 0.000 | 0.011 | 0.000 | 30.6 | 1.22 |
| 2.0 | 0.000 | 0.067 | 0.000 | 0.000 | 0.000 | 0.000 | 0.000 | 0.005 | 0.000 | 0.000 | 0.000 | 0.036 | 0.000 | 59.6 | 2.29 |
| 2.2 | 0.001 | 0.091 | 0.000 | 0.000 | 0.000 | 0.000 | 0.000 | 0.008 | 0.000 | 0.000 | 0.000 | 0.044 | 0.000 | 87.5 | 2.95 |
| 2.4 | 0.000 | 0.131 | 0.000 | 0.000 | 0.000 | 0.000 | 0.000 | 0.007 | 0.001 | 0.000 | 0.000 | 0.034 | 0.000 | 122 | 3.06 |
| 2.6 | 0.000 | 0.269 | 0.000 | 0.000 | 0.000 | 0.000 | 0.001 | 0.009 | 0.002 | 0.000 | 0.001 | 0.017 | 0.001 | 184 | 3.14 |
| 2.8 | 0.000 | 0.471 | 0.000 | 0.000 | 0.001 | 0.000 | 0.003 | 0.012 | 0.003 | 0.000 | 0.002 | 0.005 | 0.001 | 275 | 3.67 |
| 3.0 | 0.001 | 0.695 | 0.000 | 0.000 | 0.002 | 0.000 | 0.006 | 0.015 | 0.005 | 0.000 | 0.004 | 0.003 | 0.002 | 370 | 4.56 |
| 3.2 | 0.001 | 0.801 | 0.000 | 0.000 | 0.002 | 0.001 | 0.009 | 0.026 | 0.005 | 0.000 | 0.005 | 0.004 | 0.002 | 438 | 5.35 |
| 3.4 | 0.002 | 0.822 | 0.000 | 0.001 | 0.002 | 0.002 | 0.016 | 0.043 | 0.005 | 0.000 | 0.004 | 0.005 | 0.002 | 474 | 5.82 |
| 3.6 | 0.002 | 0.866 | 0.000 | 0.000 | 0.001 | 0.003 | 0.023 | 0.064 | 0.005 | 0.000 | 0.003 | 0.006 | 0.002 | 486 | 5.99 |
| 3.8 | 0.002 | 0.826 | 0.000 | 0.000 | 0.001 | 0.005 | 0.022 | 0.074 | 0.004 | 0.000 | 0.003 | 0.007 | 0.001 | 473 | 5.88 |
| 4.0 | 0.002 | 0.745 | 0.000 | 0.000 | 0.001 | 0.005 | 0.018 | 0.075 | 0.003 | 0.000 | 0.003 | 0.008 | 0.001 | 441 | 5.54 |
| 4.2 | 0.002 | 0.673 | 0.000 | 0.000 | 0.001 | 0.004 | 0.017 | 0.072 | 0.003 | 0.000 | 0.003 | 0.006 | 0.001 | 403 | 5.09 |
| 4.4 | 0.002 | 0.620 | 0.000 | 0.000 | 0.001 | 0.005 | 0.018 | 0.069 | 0.002 | 0.000 | 0.003 | 0.006 | 0.001 | 361 | 4.62 |
| 4.6 | 0.002 | 0.523 | 0.000 | 0.000 | 0.001 | 0.006 | 0.019 | 0.055 | 0.002 | 0.000 | 0.003 | 0.006 | 0.001 | 313 | 4.11 |
| 4.8 | 0.002 | 0.403 | 0.000 | 0.000 | 0.001 | 0.007 | 0.018 | 0.037 | 0.001 | 0.000 | 0.002 | 0.007 | 0.001 | 265 | 3.67 |
| 5.0 | 0.002 | 0.342 | 0.000 | 0.000 | 0.001 | 0.007 | 0.020 | 0.025 | 0.001 | 0.000 | 0.002 | 0.009 | 0.001 | 240 | 3.53 |
| 5.2 | 0.004 | 0.371 | 0.000 | 0.000 | 0.001 | 0.012 | 0.023 | 0.022 | 0.000 | 0.000 | 0.002 | 0.010 | 0.000 | 241 | 3.77 |
| 5.4 | 0.007 | 0.394 | 0.000 | 0.000 | 0.001 | 0.026 | 0.020 | 0.021 | 0.000 | 0.000 | 0.002 | 0.010 | 0.000 | 244 | 4.13 |
| 5.6 | 0.007 | 0.352 | 0.000 | 0.000 | 0.000 | 0.037 | 0.011 | 0.019 | 0.000 | 0.000 | 0.001 | 0.012 | 0.000 | 226 | 4.24 |
| 5.8 | 0.005 | 0.245 | 0.000 | 0.000 | 0.000 | 0.033 | 0.005 | 0.016 | 0.000 | 0.000 | 0.001 | 0.016 | 0.000 | 183 | 4.12 |
| 6.0 | 0.003 | 0.138 | 0.000 | 0.000 | 0.000 | 0.019 | 0.002 | 0.009 | 0.000 | 0.000 | 0.001 | 0.037 | 0.000 | 138 | 4.1 |
| 6.2 | 0.002 | 0.086 | 0.000 | 0.000 | 0.000 | 0.009 | 0.001 | 0.006 | 0.000 | 0.000 | 0.001 | 0.059 | 0.000 | 101 | 3.91 |
| 6.4 | 0.001 | 0.045 | 0.000 | 0.000 | 0.000 | 0.003 | 0.001 | 0.003 | 0.000 | 0.000 | 0.000 | 0.046 | 0.000 | 65.4 | 2.98 |
| 6.6 | 0.000 | 0.013 | 0.000 | 0.000 | 0.000 | 0.001 | 0.000 | 0.001 | 0.000 | 0.000 | 0.000 | 0.016 | 0.000 | 31.9 | 1.58 |
| 6.8 | 0.000 | 0.001 | 0.000 | 0.000 | 0.000 | 0.000 | 0.000 | 0.000 | 0.000 | 0.000 | 0.000 | 0.002 | 0.000 | 10.4 | 0.537 |
| 10.2 | 0.000 | 0.000 | 0.000 | 0.000 | 0.000 | 0.000 | 0.000 | 0.000 | 0.000 | 0.000 | 0.001 | 0.000 | 0.000 | 53.7 | 1.61 |
| 10.4 | 0.000 | 0.000 | 0.000 | 0.000 | 0.000 | 0.000 | 0.000 | 0.000 | 0.000 | 0.000 | 0.034 | 0.000 | 0.000 | 253 | 7.78 |
| 10.6 | 0.003 | 0.002 | 0.000 | 0.000 | 0.000 | 0.000 | 0.000 | 0.000 | 0.000 | 0.000 | 0.356 | 0.000 | 0.007 | 761 | 24.5 |
| 10.8 | 0.005 | 0.004 | 0.000 | 0.000 | 0.000 | 0.000 | 0.000 | 0.000 | 0.000 | 0.000 | 0.786 | 0.000 | 0.077 | 1670 | 57.9 |
| 11.0 | 0.004 | 0.003 | 0.000 | 0.000 | 0.000 | 0.000 | 0.000 | 0.000 | 0.000 | 0.000 | 0.406 | 0.000 | 0.615 | 2880 | 106 |
| 11.2 | 0.003 | 0.002 | 0.000 | 0.000 | 0.000 | 0.000 | 0.000 | 0.000 | 0.000 | 0.000 | 0.101 | 0.000 | 1.464 | 3530 | 134 |
| 11.4 | 0.001 | 0.001 | 0.000 | 0.000 | 0.000 | 0.000 | 0.000 | 0.000 | 0.000 | 0.000 | 0.021 | 0.000 | 0.870 | 2720 | 104 |
| 11.6 | 0.000 | 0.000 | 0.000 | 0.000 | 0.000 | 0.000 | 0.000 | 0.000 | 0.000 | 0.000 | 0.003 | 0.000 | 0.127 | 1230 | 47.6 |
| 11.8 | 0.000 | 0.000 | 0.000 | 0.000 | 0.000 | 0.000 | 0.000 | 0.000 | 0.000 | 0.000 | 0.000 | 0.000 | 0.005 | 322 | 12.4 |
| 13.2 | 0.000 | 0.000 | 0.000 | 0.000 | 0.011 | 0.000 | 0.000 | 0.000 | 0.000 | 0.000 | 0.000 | 0.000 | 0.000 | 75.6 | 0.944 |
| 13.4 | 0.003 | 0.000 | 0.000 | 0.000 | 0.175 | 0.000 | 0.000 | 0.000 | 0.000 | 0.000 | 0.000 | 0.000 | 0.000 | 231 | 2.88 |
| 13.6 | 0.012 | 0.001 | 0.000 | 0.000 | 0.659 | 0.000 | 0.000 | 0.000 | 0.000 | 0.000 | 0.000 | 0.000 | 0.000 | 409 | 5.09 |
| 13.8 | 0.012 | 0.001 | 0.000 | 0.000 | 0.709 | 0.000 | 0.000 | 0.000 | 0.000 | 0.000 | 0.000 | 0.000 | 0.000 | 426 | 5.29 |
| 14.0 | 0.004 | 0.000 | 0.000 | 0.000 | 0.243 | 0.000 | 0.000 | 0.000 | 0.000 | 0.000 | 0.000 | 0.000 | 0.000 | 262 | 3.25 |
| 14.2 | 0.000 | 0.000 | 0.000 | 0.000 | 0.023 | 0.000 | 0.000 | 0.000 | 0.000 | 0.000 | 0.000 | 0.000 | 0.000 | 95.5 | 1.18 |
| 14.4 | 0.000 | 0.000 | 0.000 | 0.000 | 0.001 | 0.000 | 0.000 | 0.000 | 0.000 | 0.000 | 0.000 | 0.000 | 0.000 | 20.4 | 0.252 |
| 15.2 | 0.012 | 0.000 | 0.000 | 0.000 | 0.000 | 0.000 | 0.000 | 0.000 | 0.000 | 0.000 | 0.000 | 0.000 | 0.000 | 129 | 4.62 |
| 15.4 | 0.176 | 0.000 | 0.000 | 0.000 | 0.003 | 0.001 | 0.001 | 0.001 | 0.000 | 0.000 | 0.000 | 0.000 | 0.000 | 384 | 13.7 |
| 15.6 | 0.628 | 0.000 | 0.000 | 0.000 | 0.010 | 0.002 | 0.004 | 0.004 | 0.001 | 0.000 | 0.002 | 0.000 | 0.001 | 677 | 24.2 |
| 15.8 | 0.579 | 0.000 | 0.000 | 0.000 | 0.008 | 0.001 | 0.004 | 0.004 | 0.001 | 0.000 | 0.002 | 0.000 | 0.001 | 802 | 28.7 |
| 16.0 | 0.473 | 0.000 | 0.000 | 0.000 | 0.003 | 0.001 | 0.004 | 0.005 | 0.001 | 0.000 | 0.001 | 0.000 | 0.000 | 827 | 29.7 |
| 16.2 | 0.687 | 0.000 | 0.000 | 0.000 | 0.003 | 0.003 | 0.007 | 0.006 | 0.001 | 0.000 | 0.001 | 0.000 | 0.000 | 864 | 31 |
| 16.4 | 0.564 | 0.000 | 0.000 | 0.000 | 0.002 | 0.003 | 0.006 | 0.005 | 0.001 | 0.000 | 0.001 | 0.000 | 0.000 | 844 | 30.3 |
| 16.6 | 0.572 | 0.001 | 0.000 | 0.000 | 0.001 | 0.003 | 0.007 | 0.006 | 0.001 | 0.000 | 0.000 | 0.000 | 0.000 | 738 | 26.5 |
| 16.8 | 0.368 | 0.001 | 0.000 | 0.000 | 0.000 | 0.005 | 0.005 | 0.003 | 0.001 | 0.000 | 0.000 | 0.000 | 0.000 | 558 | 20.1 |
| 17.0 | 0.238 | 0.001 | 0.000 | 0.000 | 0.000 | 0.007 | 0.002 | 0.000 | 0.000 | 0.000 | 0.000 | 0.000 | 0.000 | 353 | 12.7 |
| 17.2 | 0.089 | 0.000 | 0.000 | 0.000 | 0.000 | 0.003 | 0.001 | 0.000 | 0.000 | 0.000 | 0.000 | 0.000 | 0.000 | 175 | 6.32 |
| 17.4 | 0.008 | 0.000 | 0.000 | 0.000 | 0.000 | 0.000 | 0.000 | 0.000 | 0.000 | 0.000 | 0.000 | 0.000 | 0.000 | 60.3 | 2.18 |
| 26.8 | 0.000 | 0.000 | 0.000 | 0.000 | 0.000 | 0.000 | 0.000 | 0.000 | 0.000 | 0.006 | 0.000 | 0.000 | 0.000 | 77.4 | 4.81 |
| 27.0 | 0.000 | 0.000 | 0.000 | 0.000 | 0.000 | 0.000 | 0.000 | 0.000 | 0.000 | 0.098 | 0.000 | 0.000 | 0.000 | 214 | 13.3 |
| 27.2 | 0.000 | 0.000 | 0.000 | 0.000 | 0.000 | 0.000 | 0.000 | 0.000 | 0.000 | 0.306 | 0.000 | 0.000 | 0.000 | 325 | 20.2 |
| 27.4 | 0.000 | 0.000 | 0.000 | 0.000 | 0.000 | 0.000 | 0.000 | 0.000 | 0.000 | 0.186 | 0.000 | 0.000 | 0.000 | 271 | 16.8 |
| 27.6 | 0.000 | 0.000 | 0.000 | 0.000 | 0.000 | 0.000 | 0.000 | 0.000 | 0.000 | 0.022 | 0.000 | 0.000 | 0.000 | 124 | 7.71 |
| 30.6 | 0.000 | 0.000 | 0.000 | 0.016 | 0.000 | 0.000 | 0.000 | 0.000 | 0.000 | 0.000 | 0.000 | 0.000 | 0.000 | 112 | 4.44 |
| 30.8 | 0.000 | 0.000 | 0.000 | 0.143 | 0.000 | 0.000 | 0.000 | 0.000 | 0.000 | 0.000 | 0.000 | 0.000 | 0.000 | 263 | 10.4 |
| 31.0 | 0.000 | 0.000 | 0.000 | 0.285 | 0.000 | 0.000 | 0.000 | 0.000 | 0.000 | 0.000 | 0.000 | 0.000 | 0.000 | 355 | 14.1 |
| 31.2 | 0.000 | 0.000 | 0.000 | 0.161 | 0.000 | 0.000 | 0.000 | 0.000 | 0.000 | 0.000 | 0.000 | 0.000 | 0.000 | 277 | 11 |
| 31.4 | 0.000 | 0.000 | 0.000 | 0.024 | 0.000 | 0.000 | 0.000 | 0.000 | 0.000 | 0.000 | 0.000 | 0.000 | 0.000 | 126 | 4.99 |
| 31.6 | 0.000 | 0.000 | 0.000 | 0.001 | 0.000 | 0.000 | 0.000 | 0.000 | 0.000 | 0.000 | 0.000 | 0.000 | 0.000 | 32.8 | 1.3 |

The peaks at 1.5 keV are below. A peak's place in LAK is the energy that has the same share of the electrons above it.

| Phase | Binding energy (eV) | In LAK (eV) | Height (b/eV per atom) | Made of |
| --- | --- | --- | --- | --- |
| S1289 | 0.3 ± <0.1 | 0.3 | 120 | V d 77%, Cl p 20% |
| S1289 | 3.6 ± 0.1 | 3.5 | 486 | Cl p 90% |
| S1289 | 11.2 ± 0.1 | 11.1 | 3530 | Tl d 92% |
| S1289 | 13.7 ± <0.1 | 13.7 | 446 | K p 97% |
| S1289 | 16.3 ± 0.2 | 16.5 | 865 | Cl s 99% |
| S1289 | 27.2 ± <0.1 | 27.2 | 325 | Rb s 100% |
| S1289 | 31.0 ± 0.3 | 31.3 | 355 | K s 100% |

### KVCl3, a competing phase

In r²SCAN+U, on a 7×3×2 mesh, the highest filled level is at 3.9380 eV. The settings and the last cycles are below, and then, as a sample of VASP's projections, those of the highest filled band of spin up at the first k-point. The atoms are 12 Cl, 4 K, 4 V, in that order.

```
ENCUT = 500
ISMEAR = 0
SIGMA = 0.03
ISPIN = 2
LDAU = True
LDAUL = -1 -1 2
LDAUU = 0.0 0.0 1.0
METAGGA = R2SCAN
LORBIT = 1
RWIGS = 1.1 1.45 1.45

       N       E                     dE             d eps       ncg     rms          rms(c)
DAV:  17    -0.207804746294E+03   -0.15270E-03   -0.53848E-04  9528   0.144E-01    0.342E-02
DAV:  18    -0.207804762677E+03   -0.16383E-04   -0.15308E-04  6696   0.116E-01
   1 F= -.20780476E+03 E0= -.20780476E+03  d E =-.746671E-20  mag=    12.0005

band    92 # energy    3.93798692 # occ.  1.00000000
ion      s     py     pz     px    dxy    dyz    dz2    dxz  x2-y2  fy3x2   fxyz   fyz2    fz3   fxz2   fzx2    fx3    tot
    1  0.000  0.000  0.001  0.002  0.000  0.000  0.000  0.000  0.000  0.000  0.000  0.000  0.000  0.000  0.000  0.000  0.003
    2  0.000  0.000  0.004  0.002  0.000  0.000  0.000  0.000  0.000  0.000  0.000  0.000  0.000  0.000  0.000  0.000  0.007
    3  0.000  0.000  0.001  0.002  0.000  0.000  0.000  0.000  0.000  0.000  0.000  0.000  0.000  0.000  0.000  0.000  0.003
    4  0.000  0.000  0.002  0.004  0.000  0.000  0.000  0.000  0.000  0.000  0.000  0.000  0.000  0.000  0.000  0.000  0.006
    5  0.000  0.000  0.002  0.004  0.000  0.000  0.000  0.000  0.000  0.000  0.000  0.000  0.000  0.000  0.000  0.000  0.006
    6  0.000  0.000  0.001  0.002  0.000  0.000  0.000  0.000  0.000  0.000  0.000  0.000  0.000  0.000  0.000  0.000  0.003
    7  0.000  0.000  0.001  0.002  0.000  0.000  0.000  0.000  0.000  0.000  0.000  0.000  0.000  0.000  0.000  0.000  0.003
    8  0.000  0.000  0.002  0.004  0.000  0.000  0.000  0.000  0.000  0.000  0.000  0.000  0.000  0.000  0.000  0.000  0.006
    9  0.000  0.000  0.004  0.002  0.000  0.000  0.000  0.000  0.000  0.000  0.000  0.000  0.000  0.000  0.000  0.000  0.007
   10  0.000  0.000  0.002  0.004  0.000  0.000  0.000  0.000  0.000  0.000  0.000  0.000  0.000  0.000  0.000  0.000  0.006
   11  0.000  0.000  0.004  0.002  0.000  0.000  0.000  0.000  0.000  0.000  0.000  0.000  0.000  0.000  0.000  0.000  0.007
   12  0.000  0.000  0.004  0.002  0.000  0.000  0.000  0.000  0.000  0.000  0.000  0.000  0.000  0.000  0.000  0.000  0.007
   13  0.000  0.000  0.000  0.000  0.000  0.000  0.000  0.000  0.000  0.000  0.000  0.000  0.000  0.000  0.000  0.000  0.000
   14  0.000  0.000  0.000  0.000  0.000  0.000  0.000  0.000  0.000  0.000  0.000  0.000  0.000  0.000  0.000  0.000  0.000
   15  0.000  0.000  0.000  0.000  0.000  0.000  0.000  0.000  0.000  0.000  0.000  0.000  0.000  0.000  0.000  0.000  0.000
   16  0.000  0.000  0.000  0.000  0.000  0.000  0.000  0.000  0.000  0.000  0.000  0.000  0.000  0.000  0.000  0.000  0.000
   17  0.001  0.000  0.000  0.000  0.000  0.000  0.099  0.066  0.048  0.000  0.000  0.000  0.000  0.000  0.000  0.000  0.213
   18  0.001  0.000  0.000  0.000  0.000  0.000  0.099  0.066  0.048  0.000  0.000  0.000  0.000  0.000  0.000  0.000  0.213
   19  0.001  0.000  0.000  0.000  0.000  0.000  0.099  0.066  0.048  0.000  0.000  0.000  0.000  0.000  0.000  0.000  0.213
   20  0.001  0.000  0.000  0.000  0.000  0.000  0.099  0.066  0.048  0.000  0.000  0.000  0.000  0.000  0.000  0.000  0.213
tot    0.004  0.000  0.028  0.036  0.000  0.000  0.396  0.264  0.191  0.000  0.000  0.000  0.001  0.000  0.000  0.000  0.920
```

In LAK+U, on a 7×3×2 mesh, the highest filled level is at 3.8684 eV. The settings and the last cycles are below, and then, as a sample of VASP's projections, those of the highest filled band of spin up at the first k-point. The atoms are 12 Cl, 4 K, 4 V, in that order.

```
ENCUT = 500
ISMEAR = 0
SIGMA = 0.03
ISPIN = 2
LDAU = True
LDAUL = -1 -1 2
LDAUU = 0.0 0.0 1.0
METAGGA = LAK
LORBIT = 1
RWIGS = 1.1 1.45 1.45

       N       E                     dE             d eps       ncg     rms          rms(c)
DAV:  17    -0.443170181779E+02   -0.15487E-03   -0.66352E-04 11160   0.142E-01    0.291E-02
DAV:  18    -0.443170364401E+02   -0.18262E-04   -0.13545E-04  6432   0.827E-02
   1 F= -.44317036E+02 E0= -.44317036E+02  d E =-.283969E-36  mag=    12.0011

band    92 # energy    3.86844362 # occ.  1.00000000
ion      s     py     pz     px    dxy    dyz    dz2    dxz  x2-y2  fy3x2   fxyz   fyz2    fz3   fxz2   fzx2    fx3    tot
    1  0.000  0.000  0.001  0.002  0.000  0.000  0.000  0.000  0.000  0.000  0.000  0.000  0.000  0.000  0.000  0.000  0.003
    2  0.000  0.000  0.004  0.003  0.000  0.000  0.000  0.000  0.000  0.000  0.000  0.000  0.000  0.000  0.000  0.000  0.007
    3  0.000  0.000  0.001  0.002  0.000  0.000  0.000  0.000  0.000  0.000  0.000  0.000  0.000  0.000  0.000  0.000  0.003
    4  0.000  0.000  0.002  0.004  0.000  0.000  0.000  0.000  0.000  0.000  0.000  0.000  0.000  0.000  0.000  0.000  0.006
    5  0.000  0.000  0.002  0.004  0.000  0.000  0.000  0.000  0.000  0.000  0.000  0.000  0.000  0.000  0.000  0.000  0.006
    6  0.000  0.000  0.001  0.002  0.000  0.000  0.000  0.000  0.000  0.000  0.000  0.000  0.000  0.000  0.000  0.000  0.003
    7  0.000  0.000  0.001  0.002  0.000  0.000  0.000  0.000  0.000  0.000  0.000  0.000  0.000  0.000  0.000  0.000  0.003
    8  0.000  0.000  0.002  0.004  0.000  0.000  0.000  0.000  0.000  0.000  0.000  0.000  0.000  0.000  0.000  0.000  0.006
    9  0.000  0.000  0.004  0.003  0.000  0.000  0.000  0.000  0.000  0.000  0.000  0.000  0.000  0.000  0.000  0.000  0.007
   10  0.000  0.000  0.002  0.004  0.000  0.000  0.000  0.000  0.000  0.000  0.000  0.000  0.000  0.000  0.000  0.000  0.006
   11  0.000  0.000  0.004  0.003  0.000  0.000  0.000  0.000  0.000  0.000  0.000  0.000  0.000  0.000  0.000  0.000  0.007
   12  0.000  0.000  0.004  0.003  0.000  0.000  0.000  0.000  0.000  0.000  0.000  0.000  0.000  0.000  0.000  0.000  0.007
   13  0.000  0.000  0.000  0.000  0.000  0.000  0.000  0.000  0.000  0.000  0.000  0.000  0.000  0.000  0.000  0.000  0.000
   14  0.000  0.000  0.000  0.000  0.000  0.000  0.000  0.000  0.000  0.000  0.000  0.000  0.000  0.000  0.000  0.000  0.000
   15  0.000  0.000  0.000  0.000  0.000  0.000  0.000  0.000  0.000  0.000  0.000  0.000  0.000  0.000  0.000  0.000  0.000
   16  0.000  0.000  0.000  0.000  0.000  0.000  0.000  0.000  0.000  0.000  0.000  0.000  0.000  0.000  0.000  0.000  0.000
   17  0.001  0.000  0.000  0.000  0.000  0.000  0.099  0.065  0.049  0.000  0.000  0.000  0.000  0.000  0.000  0.000  0.214
   18  0.001  0.000  0.000  0.000  0.000  0.000  0.099  0.065  0.049  0.000  0.000  0.000  0.000  0.000  0.000  0.000  0.214
   19  0.001  0.000  0.000  0.000  0.000  0.000  0.099  0.065  0.049  0.000  0.000  0.000  0.000  0.000  0.000  0.000  0.214
   20  0.001  0.000  0.000  0.000  0.000  0.000  0.099  0.065  0.049  0.000  0.000  0.000  0.000  0.000  0.000  0.000  0.214
tot    0.004  0.000  0.027  0.036  0.000  0.000  0.397  0.260  0.197  0.000  0.000  0.000  0.001  0.000  0.000  0.000  0.922
```

The filled states of r²SCAN+U, per eV and atom, summed from VASP's projections with a Gaussian of standard deviation 0.15 eV, and the two spectra in barns per eV and atom, are below. Rows with next to no filled states are left out.

| Binding energy (eV) | Cl s | Cl p | Cl d | K s | K p | K d | V s | V p | V d | V f | At 1.5 keV | At 6 keV |
| --- | --- | --- | --- | --- | --- | --- | --- | --- | --- | --- | --- | --- |
| -0.4 | 0.000 | 0.000 | 0.000 | 0.000 | 0.000 | 0.000 | 0.000 | 0.000 | 0.003 | 0.000 | 10.6 | 0.0552 |
| -0.2 | 0.000 | 0.006 | 0.000 | 0.000 | 0.000 | 0.000 | 0.000 | 0.000 | 0.086 | 0.000 | 39.4 | 0.206 |
| 0.0 | 0.000 | 0.036 | 0.003 | 0.000 | 0.000 | 0.000 | 0.001 | 0.001 | 0.520 | 0.000 | 87.1 | 0.455 |
| 0.2 | 0.000 | 0.061 | 0.006 | 0.000 | 0.000 | 0.000 | 0.002 | 0.001 | 0.880 | 0.000 | 119 | 0.625 |
| 0.4 | 0.000 | 0.047 | 0.006 | 0.000 | 0.000 | 0.000 | 0.002 | 0.001 | 0.659 | 0.000 | 105 | 0.562 |
| 0.6 | 0.000 | 0.020 | 0.003 | 0.000 | 0.000 | 0.000 | 0.001 | 0.000 | 0.283 | 0.000 | 62.3 | 0.344 |
| 0.8 | 0.000 | 0.003 | 0.001 | 0.000 | 0.000 | 0.000 | 0.001 | 0.000 | 0.053 | 0.000 | 24.8 | 0.143 |
| 1.0 | 0.000 | 0.000 | 0.000 | 0.000 | 0.000 | 0.000 | 0.000 | 0.000 | 0.003 | 0.000 | 6.44 | 0.0391 |
| 2.2 | 0.000 | 0.013 | 0.000 | 0.000 | 0.000 | 0.000 | 0.000 | 0.000 | 0.000 | 0.000 | 28.4 | 0.294 |
| 2.4 | 0.000 | 0.105 | 0.000 | 0.000 | 0.000 | 0.001 | 0.000 | 0.000 | 0.003 | 0.001 | 86.5 | 0.897 |
| 2.6 | 0.000 | 0.326 | 0.000 | 0.000 | 0.002 | 0.002 | 0.000 | 0.001 | 0.009 | 0.002 | 185 | 1.93 |
| 2.8 | 0.001 | 0.565 | 0.000 | 0.000 | 0.004 | 0.003 | 0.000 | 0.004 | 0.013 | 0.004 | 306 | 3.21 |
| 3.0 | 0.001 | 0.824 | 0.000 | 0.001 | 0.007 | 0.006 | 0.001 | 0.007 | 0.019 | 0.006 | 416 | 4.39 |
| 3.2 | 0.002 | 0.951 | 0.001 | 0.002 | 0.009 | 0.007 | 0.001 | 0.011 | 0.034 | 0.006 | 477 | 5.07 |
| 3.4 | 0.002 | 0.859 | 0.001 | 0.002 | 0.006 | 0.005 | 0.003 | 0.019 | 0.054 | 0.006 | 481 | 5.15 |
| 3.6 | 0.002 | 0.828 | 0.001 | 0.001 | 0.004 | 0.003 | 0.004 | 0.024 | 0.067 | 0.006 | 458 | 4.93 |
| 3.8 | 0.002 | 0.738 | 0.001 | 0.001 | 0.004 | 0.003 | 0.005 | 0.019 | 0.067 | 0.005 | 426 | 4.61 |
| 4.0 | 0.002 | 0.691 | 0.001 | 0.001 | 0.005 | 0.002 | 0.005 | 0.016 | 0.066 | 0.004 | 397 | 4.31 |
| 4.2 | 0.002 | 0.654 | 0.001 | 0.001 | 0.005 | 0.002 | 0.005 | 0.016 | 0.067 | 0.004 | 373 | 4.06 |
| 4.4 | 0.002 | 0.612 | 0.001 | 0.002 | 0.005 | 0.001 | 0.004 | 0.017 | 0.068 | 0.003 | 345 | 3.78 |
| 4.6 | 0.002 | 0.548 | 0.001 | 0.002 | 0.004 | 0.001 | 0.005 | 0.019 | 0.060 | 0.002 | 305 | 3.39 |
| 4.8 | 0.002 | 0.414 | 0.001 | 0.001 | 0.003 | 0.001 | 0.006 | 0.018 | 0.040 | 0.002 | 256 | 2.91 |
| 5.0 | 0.002 | 0.325 | 0.001 | 0.001 | 0.002 | 0.001 | 0.005 | 0.019 | 0.026 | 0.001 | 227 | 2.68 |
| 5.2 | 0.003 | 0.377 | 0.001 | 0.001 | 0.003 | 0.001 | 0.010 | 0.026 | 0.023 | 0.001 | 229 | 2.9 |
| 5.4 | 0.006 | 0.401 | 0.001 | 0.001 | 0.002 | 0.001 | 0.024 | 0.022 | 0.021 | 0.001 | 237 | 3.3 |
| 5.6 | 0.007 | 0.370 | 0.001 | 0.001 | 0.002 | 0.000 | 0.040 | 0.011 | 0.021 | 0.001 | 222 | 3.37 |
| 5.8 | 0.006 | 0.274 | 0.001 | 0.000 | 0.001 | 0.000 | 0.038 | 0.005 | 0.018 | 0.000 | 171 | 2.77 |
| 6.0 | 0.002 | 0.132 | 0.000 | 0.000 | 0.001 | 0.000 | 0.022 | 0.002 | 0.010 | 0.000 | 102 | 1.72 |
| 6.2 | 0.001 | 0.035 | 0.000 | 0.000 | 0.000 | 0.000 | 0.006 | 0.000 | 0.003 | 0.000 | 44.4 | 0.762 |
| 6.4 | 0.000 | 0.003 | 0.000 | 0.000 | 0.000 | 0.000 | 0.000 | 0.000 | 0.000 | 0.000 | 13.1 | 0.227 |
| 13.0 | 0.000 | 0.000 | 0.000 | 0.000 | 0.002 | 0.000 | 0.000 | 0.000 | 0.000 | 0.000 | 88.5 | 1.13 |
| 13.2 | 0.004 | 0.000 | 0.000 | 0.000 | 0.104 | 0.000 | 0.000 | 0.000 | 0.000 | 0.000 | 391 | 4.93 |
| 13.4 | 0.025 | 0.001 | 0.000 | 0.000 | 1.066 | 0.000 | 0.000 | 0.000 | 0.000 | 0.000 | 976 | 12.2 |
| 13.6 | 0.044 | 0.004 | 0.000 | 0.000 | 2.583 | 0.000 | 0.000 | 0.000 | 0.000 | 0.000 | 1380 | 17.2 |
| 13.8 | 0.021 | 0.002 | 0.000 | 0.000 | 1.479 | 0.000 | 0.000 | 0.000 | 0.000 | 0.000 | 1110 | 13.7 |
| 14.0 | 0.003 | 0.000 | 0.000 | 0.000 | 0.217 | 0.000 | 0.000 | 0.000 | 0.000 | 0.000 | 506 | 6.24 |
| 14.2 | 0.000 | 0.000 | 0.000 | 0.000 | 0.009 | 0.000 | 0.000 | 0.000 | 0.000 | 0.000 | 132 | 1.63 |
| 15.2 | 0.022 | 0.000 | 0.000 | 0.000 | 0.001 | 0.000 | 0.000 | 0.000 | 0.000 | 0.000 | 175 | 6.19 |
| 15.4 | 0.268 | 0.000 | 0.000 | 0.000 | 0.011 | 0.000 | 0.001 | 0.002 | 0.002 | 0.000 | 459 | 16.2 |
| 15.6 | 0.707 | 0.000 | 0.000 | 0.000 | 0.033 | 0.000 | 0.002 | 0.005 | 0.005 | 0.001 | 706 | 25 |
| 15.8 | 0.438 | 0.000 | 0.000 | 0.000 | 0.020 | 0.000 | 0.001 | 0.003 | 0.004 | 0.001 | 744 | 26.4 |
| 16.0 | 0.425 | 0.000 | 0.000 | 0.000 | 0.007 | 0.000 | 0.001 | 0.004 | 0.004 | 0.001 | 751 | 26.7 |
| 16.2 | 0.657 | 0.000 | 0.000 | 0.000 | 0.009 | 0.000 | 0.003 | 0.006 | 0.007 | 0.001 | 822 | 29.4 |
| 16.4 | 0.566 | 0.000 | 0.000 | 0.000 | 0.006 | 0.000 | 0.003 | 0.006 | 0.006 | 0.002 | 832 | 29.8 |
| 16.6 | 0.576 | 0.001 | 0.000 | 0.000 | 0.003 | 0.000 | 0.003 | 0.007 | 0.007 | 0.002 | 735 | 26.3 |
| 16.8 | 0.358 | 0.001 | 0.000 | 0.000 | 0.001 | 0.000 | 0.005 | 0.005 | 0.003 | 0.001 | 553 | 19.9 |
| 17.0 | 0.235 | 0.001 | 0.000 | 0.000 | 0.001 | 0.000 | 0.007 | 0.002 | 0.000 | 0.000 | 348 | 12.5 |
| 17.2 | 0.088 | 0.000 | 0.000 | 0.000 | 0.000 | 0.000 | 0.003 | 0.001 | 0.000 | 0.000 | 173 | 6.24 |
| 17.4 | 0.008 | 0.000 | 0.000 | 0.000 | 0.000 | 0.000 | 0.000 | 0.000 | 0.000 | 0.000 | 59.9 | 2.16 |
| 30.4 | 0.000 | 0.000 | 0.000 | 0.003 | 0.000 | 0.000 | 0.000 | 0.000 | 0.000 | 0.000 | 146 | 5.8 |
| 30.6 | 0.000 | 0.000 | 0.000 | 0.110 | 0.000 | 0.000 | 0.000 | 0.000 | 0.000 | 0.000 | 524 | 20.8 |
| 30.8 | 0.000 | 0.000 | 0.000 | 0.747 | 0.000 | 0.000 | 0.000 | 0.000 | 0.000 | 0.000 | 1020 | 40.5 |
| 31.0 | 0.000 | 0.000 | 0.000 | 0.857 | 0.000 | 0.000 | 0.000 | 0.000 | 0.000 | 0.000 | 1070 | 42.4 |
| 31.2 | 0.000 | 0.000 | 0.000 | 0.167 | 0.000 | 0.000 | 0.000 | 0.000 | 0.000 | 0.000 | 605 | 24.1 |
| 31.4 | 0.000 | 0.000 | 0.000 | 0.006 | 0.000 | 0.000 | 0.000 | 0.000 | 0.000 | 0.000 | 185 | 7.37 |

The peaks at 1.5 keV are below. A peak's place in LAK is the energy that has the same share of the electrons above it.

| Phase | Binding energy (eV) | In LAK (eV) | Height (b/eV per atom) | Made of |
| --- | --- | --- | --- | --- |
| KVCl3 | 0.2 ± <0.1 | 0.2 | 119 | V d 78%, Cl p 20% |
| KVCl3 | 3.3 ± 0.1 | 3.2 | 484 | Cl p 95% |
| KVCl3 | 13.6 ± <0.1 | 13.6 | 1380 | K p 97% |
| KVCl3 | 16.3 ± 0.2 | 16.5 | 841 | Cl s 99% |
| KVCl3 | 30.9 ± 0.3 | 31.2 | 1130 | K s 100% |

### RbVCl3, a competing phase

In r²SCAN+U, on a 5×5×5 mesh, the highest filled level is at 3.9469 eV. The settings and the last cycles are below, and then, as a sample of VASP's projections, those of the highest filled band of spin up at the first k-point. The atoms are 6 Cl, 2 V, 2 Rb, in that order.

```
ENCUT = 500
ISMEAR = 0
SIGMA = 0.03
ISPIN = 2
LDAU = True
LDAUL = -1 2 -1
LDAUU = 0.0 1.0 0.0
METAGGA = R2SCAN
LORBIT = 1
RWIGS = 1.1 1.45 1.45

       N       E                     dE             d eps       ncg     rms          rms(c)
DAV:  21    -0.119438293280E+03   -0.16923E-04   -0.49389E-05  9024   0.704E-02    0.268E-01
DAV:  22    -0.119438291896E+03    0.13839E-05   -0.21156E-05  7234   0.528E-02
   1 F= -.11943829E+03 E0= -.11943829E+03  d E =-.561086E-15  mag=     6.0001

band    46 # energy    3.92903249 # occ.  1.00000000
ion      s     py     pz     px    dxy    dyz    dz2    dxz  x2-y2  fy3x2   fxyz   fyz2    fz3   fxz2   fzx2    fx3    tot
    1  0.000  0.000  0.005  0.000  0.000  0.000  0.000  0.000  0.000  0.000  0.000  0.000  0.000  0.000  0.000  0.000  0.005
    2  0.000  0.000  0.005  0.000  0.000  0.000  0.000  0.000  0.000  0.000  0.000  0.000  0.000  0.000  0.000  0.000  0.005
    3  0.000  0.000  0.005  0.000  0.000  0.000  0.000  0.000  0.000  0.000  0.000  0.000  0.000  0.000  0.000  0.000  0.006
    4  0.000  0.000  0.005  0.000  0.000  0.000  0.000  0.000  0.000  0.000  0.000  0.000  0.000  0.000  0.000  0.000  0.005
    5  0.000  0.000  0.005  0.000  0.000  0.000  0.000  0.000  0.000  0.000  0.000  0.000  0.000  0.000  0.000  0.000  0.005
    6  0.000  0.000  0.005  0.000  0.000  0.000  0.000  0.000  0.000  0.000  0.000  0.000  0.000  0.000  0.000  0.000  0.006
    7  0.000  0.000  0.000  0.000  0.000  0.000  0.455  0.005  0.000  0.000  0.000  0.000  0.000  0.000  0.000  0.000  0.460
    8  0.000  0.000  0.000  0.000  0.000  0.000  0.456  0.005  0.000  0.000  0.000  0.000  0.000  0.000  0.000  0.000  0.461
    9  0.000  0.000  0.000  0.000  0.000  0.000  0.000  0.000  0.000  0.000  0.000  0.000  0.000  0.000  0.000  0.000  0.000
   10  0.000  0.000  0.000  0.000  0.000  0.000  0.000  0.000  0.000  0.000  0.000  0.000  0.000  0.000  0.000  0.000  0.000
tot    0.000  0.000  0.033  0.000  0.000  0.000  0.911  0.011  0.000  0.000  0.000  0.000  0.000  0.000  0.000  0.000  0.955
```

In LAK+U, on a 5×5×5 mesh, the highest filled level is at 3.8360 eV. The settings and the last cycles are below, and then, as a sample of VASP's projections, those of the highest filled band of spin up at the first k-point. The atoms are 6 Cl, 2 V, 2 Rb, in that order.

```
ENCUT = 500
ISMEAR = 0
SIGMA = 0.03
ISPIN = 2
LDAU = True
LDAUL = -1 2 -1
LDAUU = 0.0 1.0 0.0
METAGGA = LAK
LORBIT = 1
RWIGS = 1.1 1.45 1.45

       N       E                     dE             d eps       ncg     rms          rms(c)
DAV:  20     0.132321608570E+02   -0.16959E-04   -0.11256E-04  7888   0.490E-02    0.553E-02
DAV:  21     0.132321637669E+02    0.29100E-05   -0.50395E-06  6341   0.352E-02
   1 F= 0.13232164E+02 E0= 0.13232164E+02  d E =-.459981E-63  mag=     5.9997

band    46 # energy    3.81854844 # occ.  1.00000000
ion      s     py     pz     px    dxy    dyz    dz2    dxz  x2-y2  fy3x2   fxyz   fyz2    fz3   fxz2   fzx2    fx3    tot
    1  0.000  0.000  0.005  0.000  0.000  0.000  0.000  0.000  0.000  0.000  0.000  0.000  0.000  0.000  0.000  0.000  0.005
    2  0.000  0.000  0.005  0.000  0.000  0.000  0.000  0.000  0.000  0.000  0.000  0.000  0.000  0.000  0.000  0.000  0.005
    3  0.000  0.000  0.005  0.000  0.000  0.000  0.000  0.000  0.000  0.000  0.000  0.000  0.000  0.000  0.000  0.000  0.005
    4  0.000  0.000  0.005  0.000  0.000  0.000  0.000  0.000  0.000  0.000  0.000  0.000  0.000  0.000  0.000  0.000  0.005
    5  0.000  0.000  0.005  0.000  0.000  0.000  0.000  0.000  0.000  0.000  0.000  0.000  0.000  0.000  0.000  0.000  0.005
    6  0.000  0.000  0.005  0.000  0.000  0.000  0.000  0.000  0.000  0.000  0.000  0.000  0.000  0.000  0.000  0.000  0.005
    7  0.000  0.000  0.000  0.000  0.000  0.000  0.456  0.005  0.000  0.000  0.000  0.000  0.000  0.000  0.000  0.000  0.461
    8  0.000  0.000  0.000  0.000  0.000  0.000  0.456  0.005  0.000  0.000  0.000  0.000  0.000  0.000  0.000  0.000  0.461
    9  0.000  0.000  0.000  0.000  0.000  0.000  0.000  0.000  0.000  0.000  0.000  0.000  0.000  0.000  0.000  0.000  0.000
   10  0.000  0.000  0.000  0.000  0.000  0.000  0.000  0.000  0.000  0.000  0.000  0.000  0.000  0.000  0.000  0.000  0.000
tot    0.000  0.000  0.032  0.000  0.000  0.000  0.912  0.011  0.000  0.000  0.000  0.000  0.000  0.000  0.000  0.000  0.955
```

The filled states of r²SCAN+U, per eV and atom, summed from VASP's projections with a Gaussian of standard deviation 0.15 eV, and the two spectra in barns per eV and atom, are below. Rows with next to no filled states are left out.

| Binding energy (eV) | Cl s | Cl p | Cl d | V s | V p | V d | V f | Rb s | Rb p | At 1.5 keV | At 6 keV |
| --- | --- | --- | --- | --- | --- | --- | --- | --- | --- | --- | --- |
| -0.4 | 0.000 | 0.000 | 0.000 | 0.000 | 0.000 | 0.001 | 0.000 | 0.000 | 0.000 | 2.02 | 0.00882 |
| -0.2 | 0.000 | 0.001 | 0.000 | 0.000 | 0.000 | 0.023 | 0.000 | 0.000 | 0.000 | 6.59 | 0.0292 |
| 0.0 | 0.000 | 0.004 | 0.000 | 0.000 | 0.000 | 0.093 | 0.000 | 0.000 | 0.000 | 13.4 | 0.0614 |
| 0.2 | 0.000 | 0.006 | 0.000 | 0.000 | 0.000 | 0.118 | 0.000 | 0.000 | 0.000 | 21.5 | 0.106 |
| 0.4 | 0.000 | 0.009 | 0.001 | 0.000 | 0.000 | 0.101 | 0.000 | 0.000 | 0.000 | 39.5 | 0.207 |
| 0.6 | 0.000 | 0.037 | 0.003 | 0.000 | 0.000 | 0.359 | 0.000 | 0.000 | 0.000 | 73.8 | 0.389 |
| 0.8 | 0.000 | 0.056 | 0.006 | 0.000 | 0.001 | 0.750 | 0.000 | 0.000 | 0.000 | 100 | 0.514 |
| 1.0 | 0.000 | 0.034 | 0.004 | 0.000 | 0.001 | 0.602 | 0.000 | 0.000 | 0.000 | 87.5 | 0.439 |
| 1.2 | 0.000 | 0.014 | 0.001 | 0.000 | 0.000 | 0.175 | 0.000 | 0.000 | 0.000 | 50.5 | 0.255 |
| 1.4 | 0.000 | 0.006 | 0.001 | 0.000 | 0.000 | 0.052 | 0.000 | 0.000 | 0.000 | 24.5 | 0.135 |
| 1.6 | 0.000 | 0.010 | 0.001 | 0.000 | 0.000 | 0.085 | 0.000 | 0.000 | 0.000 | 16.5 | 0.103 |
| 1.8 | 0.000 | 0.008 | 0.001 | 0.001 | 0.000 | 0.077 | 0.000 | 0.000 | 0.000 | 13 | 0.0852 |
| 2.0 | 0.000 | 0.003 | 0.000 | 0.000 | 0.000 | 0.032 | 0.000 | 0.000 | 0.000 | 7.64 | 0.0507 |
| 2.2 | 0.000 | 0.000 | 0.000 | 0.000 | 0.000 | 0.004 | 0.000 | 0.000 | 0.000 | 2.89 | 0.0193 |
| 3.0 | 0.000 | 0.004 | 0.000 | 0.000 | 0.000 | 0.000 | 0.000 | 0.000 | 0.000 | 21.9 | 0.233 |
| 3.2 | 0.000 | 0.059 | 0.000 | 0.000 | 0.000 | 0.000 | 0.000 | 0.000 | 0.000 | 85.6 | 0.915 |
| 3.4 | 0.000 | 0.346 | 0.000 | 0.000 | 0.004 | 0.002 | 0.003 | 0.000 | 0.001 | 213 | 2.29 |
| 3.6 | 0.001 | 0.772 | 0.000 | 0.000 | 0.010 | 0.008 | 0.009 | 0.000 | 0.003 | 356 | 3.85 |
| 3.8 | 0.002 | 0.862 | 0.001 | 0.001 | 0.013 | 0.017 | 0.010 | 0.000 | 0.004 | 439 | 4.79 |
| 4.0 | 0.003 | 0.854 | 0.001 | 0.001 | 0.013 | 0.033 | 0.009 | 0.000 | 0.004 | 449 | 4.94 |
| 4.2 | 0.003 | 0.729 | 0.001 | 0.001 | 0.011 | 0.041 | 0.006 | 0.001 | 0.004 | 425 | 4.69 |
| 4.4 | 0.002 | 0.666 | 0.001 | 0.001 | 0.010 | 0.066 | 0.005 | 0.000 | 0.003 | 416 | 4.56 |
| 4.6 | 0.003 | 0.796 | 0.002 | 0.002 | 0.014 | 0.112 | 0.005 | 0.000 | 0.003 | 438 | 4.8 |
| 4.8 | 0.003 | 0.799 | 0.002 | 0.003 | 0.021 | 0.106 | 0.004 | 0.000 | 0.004 | 466 | 5.2 |
| 5.0 | 0.004 | 0.840 | 0.002 | 0.002 | 0.034 | 0.084 | 0.004 | 0.001 | 0.008 | 481 | 5.55 |
| 5.2 | 0.003 | 0.797 | 0.002 | 0.003 | 0.040 | 0.066 | 0.003 | 0.001 | 0.013 | 468 | 5.62 |
| 5.4 | 0.004 | 0.707 | 0.002 | 0.005 | 0.038 | 0.061 | 0.002 | 0.001 | 0.014 | 419 | 5.21 |
| 5.6 | 0.004 | 0.541 | 0.002 | 0.007 | 0.031 | 0.052 | 0.001 | 0.002 | 0.009 | 337 | 4.39 |
| 5.8 | 0.004 | 0.336 | 0.001 | 0.017 | 0.018 | 0.029 | 0.001 | 0.001 | 0.004 | 257 | 3.64 |
| 6.0 | 0.006 | 0.289 | 0.001 | 0.037 | 0.010 | 0.013 | 0.000 | 0.000 | 0.002 | 210 | 3.36 |
| 6.2 | 0.007 | 0.278 | 0.001 | 0.047 | 0.007 | 0.012 | 0.000 | 0.000 | 0.002 | 179 | 3.14 |
| 6.4 | 0.006 | 0.194 | 0.001 | 0.037 | 0.005 | 0.014 | 0.000 | 0.000 | 0.001 | 136 | 2.49 |
| 6.6 | 0.003 | 0.091 | 0.000 | 0.019 | 0.002 | 0.009 | 0.000 | 0.000 | 0.001 | 81.7 | 1.54 |
| 6.8 | 0.001 | 0.033 | 0.000 | 0.007 | 0.000 | 0.004 | 0.000 | 0.000 | 0.000 | 38.3 | 0.741 |
| 7.0 | 0.000 | 0.009 | 0.000 | 0.002 | 0.000 | 0.001 | 0.000 | 0.000 | 0.000 | 14.1 | 0.276 |
| 7.2 | 0.000 | 0.001 | 0.000 | 0.000 | 0.000 | 0.000 | 0.000 | 0.000 | 0.000 | 3.89 | 0.0772 |
| 11.4 | 0.000 | 0.000 | 0.000 | 0.000 | 0.000 | 0.000 | 0.000 | 0.000 | 0.035 | 508 | 15 |
| 11.6 | 0.003 | 0.002 | 0.000 | 0.000 | 0.000 | 0.000 | 0.000 | 0.000 | 0.707 | 1480 | 43.5 |
| 11.8 | 0.009 | 0.006 | 0.000 | 0.000 | 0.000 | 0.000 | 0.000 | 0.000 | 2.580 | 2340 | 68.7 |
| 12.0 | 0.005 | 0.004 | 0.000 | 0.000 | 0.000 | 0.000 | 0.000 | 0.000 | 1.677 | 2010 | 59 |
| 12.2 | 0.001 | 0.001 | 0.000 | 0.000 | 0.000 | 0.000 | 0.000 | 0.000 | 0.194 | 936 | 27.5 |
| 12.4 | 0.000 | 0.000 | 0.000 | 0.000 | 0.000 | 0.000 | 0.000 | 0.000 | 0.004 | 237 | 6.99 |
| 16.2 | 0.004 | 0.000 | 0.000 | 0.000 | 0.000 | 0.000 | 0.000 | 0.000 | 0.000 | 147 | 5.28 |
| 16.4 | 0.135 | 0.000 | 0.000 | 0.000 | 0.001 | 0.002 | 0.000 | 0.000 | 0.000 | 571 | 20.5 |
| 16.6 | 0.982 | 0.002 | 0.000 | 0.000 | 0.010 | 0.015 | 0.002 | 0.000 | 0.001 | 1260 | 45.3 |
| 16.8 | 1.641 | 0.003 | 0.000 | 0.002 | 0.020 | 0.019 | 0.005 | 0.000 | 0.003 | 1640 | 58.9 |
| 17.0 | 0.892 | 0.002 | 0.000 | 0.006 | 0.013 | 0.006 | 0.003 | 0.000 | 0.002 | 1350 | 48.5 |
| 17.2 | 0.440 | 0.002 | 0.000 | 0.012 | 0.004 | 0.001 | 0.001 | 0.000 | 0.001 | 817 | 29.4 |
| 17.4 | 0.266 | 0.001 | 0.000 | 0.010 | 0.001 | 0.000 | 0.000 | 0.000 | 0.001 | 422 | 15.2 |
| 17.6 | 0.058 | 0.000 | 0.000 | 0.002 | 0.000 | 0.000 | 0.000 | 0.000 | 0.000 | 176 | 6.35 |
| 17.8 | 0.003 | 0.000 | 0.000 | 0.000 | 0.000 | 0.000 | 0.000 | 0.000 | 0.000 | 49.6 | 1.79 |
| 27.8 | 0.000 | 0.000 | 0.000 | 0.000 | 0.000 | 0.000 | 0.000 | 0.003 | 0.000 | 134 | 8.32 |
| 28.0 | 0.000 | 0.000 | 0.000 | 0.000 | 0.000 | 0.000 | 0.000 | 0.115 | 0.000 | 475 | 29.5 |
| 28.2 | 0.000 | 0.000 | 0.000 | 0.000 | 0.000 | 0.000 | 0.000 | 0.751 | 0.000 | 911 | 56.5 |
| 28.4 | 0.000 | 0.000 | 0.000 | 0.000 | 0.000 | 0.000 | 0.000 | 0.829 | 0.000 | 942 | 58.5 |
| 28.6 | 0.000 | 0.000 | 0.000 | 0.000 | 0.000 | 0.000 | 0.000 | 0.154 | 0.000 | 526 | 32.7 |
| 28.8 | 0.000 | 0.000 | 0.000 | 0.000 | 0.000 | 0.000 | 0.000 | 0.005 | 0.000 | 159 | 9.86 |

The peaks at 1.5 keV are below. A peak's place in LAK is the energy that has the same share of the electrons above it.

| Phase | Binding energy (eV) | In LAK (eV) | Height (b/eV per atom) | Made of |
| --- | --- | --- | --- | --- |
| RbVCl3 | 0.8 ± <0.1 | 0.8 | 100 | V d 77%, Cl p 21% |
| RbVCl3 | 3.9 ± 0.1 | 3.8 | 451 | Cl p 95% |
| RbVCl3 | 5.0 ± 0.1 | 4.9 | 481 | Cl p 88% |
| RbVCl3 | 11.9 ± 0.1 | 11.8 | 2340 | Rb p 100% |
| RbVCl3 | 16.8 ± 0.1 | 16.9 | 1640 | Cl s 99% |
| RbVCl3 | 28.3 ± <0.1 | 28.3 | 1000 | Rb s 100% |

### TlVCl3, a competing phase

In r²SCAN+U, on a 7×3×2 mesh, the highest filled level is at 3.6221 eV. The settings and the last cycles are below, and then, as a sample of VASP's projections, those of the highest filled band of spin up at the first k-point. The atoms are 12 Cl, 4 V, 4 Tl, in that order.

```
ENCUT = 500
ISMEAR = 0
SIGMA = 0.03
ISPIN = 2
LDAU = True
LDAUL = -1 2 -1
LDAUU = 0.0 1.0 0.0
METAGGA = R2SCAN
LORBIT = 1
RWIGS = 1.1 1.45 1.45

       N       E                     dE             d eps       ncg     rms          rms(c)
DAV:  18    -0.377836064708E+03   -0.13821E-04   -0.20721E-04  8712   0.853E-02    0.266E-02
DAV:  19    -0.377836069473E+03   -0.47651E-05   -0.57876E-05  6846   0.616E-02
   1 F= -.37783607E+03 E0= -.37783607E+03  d E =-.287472E-18  mag=    11.9998

band   104 # energy    3.62213881 # occ.  1.00000000
ion      s     py     pz     px    dxy    dyz    dz2    dxz  x2-y2  fy3x2   fxyz   fyz2    fz3   fxz2   fzx2    fx3    tot
    1  0.000  0.000  0.003  0.011  0.000  0.000  0.000  0.000  0.000  0.000  0.000  0.000  0.000  0.000  0.000  0.000  0.014
    2  0.000  0.000  0.009  0.002  0.000  0.000  0.000  0.000  0.000  0.000  0.000  0.000  0.000  0.000  0.000  0.000  0.011
    3  0.000  0.000  0.001  0.003  0.000  0.000  0.000  0.000  0.000  0.000  0.000  0.000  0.000  0.000  0.000  0.000  0.004
    4  0.000  0.000  0.001  0.003  0.000  0.000  0.000  0.000  0.000  0.000  0.000  0.000  0.000  0.000  0.000  0.000  0.004
    5  0.000  0.000  0.009  0.002  0.000  0.000  0.000  0.000  0.000  0.000  0.000  0.000  0.000  0.000  0.000  0.000  0.011
    6  0.000  0.000  0.001  0.003  0.000  0.000  0.000  0.000  0.000  0.000  0.000  0.000  0.000  0.000  0.000  0.000  0.004
    7  0.000  0.000  0.003  0.011  0.000  0.000  0.000  0.000  0.000  0.000  0.000  0.000  0.000  0.000  0.000  0.000  0.014
    8  0.000  0.000  0.001  0.003  0.000  0.000  0.000  0.000  0.000  0.000  0.000  0.000  0.000  0.000  0.000  0.000  0.004
    9  0.000  0.000  0.009  0.002  0.000  0.000  0.000  0.000  0.000  0.000  0.000  0.000  0.000  0.000  0.000  0.000  0.011
   10  0.000  0.000  0.003  0.011  0.000  0.000  0.000  0.000  0.000  0.000  0.000  0.000  0.000  0.000  0.000  0.000  0.014
   11  0.000  0.000  0.009  0.002  0.000  0.000  0.000  0.000  0.000  0.000  0.000  0.000  0.000  0.000  0.000  0.000  0.011
   12  0.000  0.000  0.003  0.011  0.000  0.000  0.000  0.000  0.000  0.000  0.000  0.000  0.000  0.000  0.000  0.000  0.014
   13  0.001  0.000  0.000  0.000  0.000  0.000  0.081  0.071  0.039  0.000  0.000  0.000  0.000  0.000  0.000  0.000  0.193
   14  0.001  0.000  0.000  0.000  0.000  0.000  0.081  0.071  0.039  0.000  0.000  0.000  0.000  0.000  0.000  0.000  0.193
   15  0.001  0.000  0.000  0.000  0.000  0.000  0.081  0.071  0.039  0.000  0.000  0.000  0.000  0.000  0.000  0.000  0.193
   16  0.001  0.000  0.000  0.000  0.000  0.000  0.081  0.071  0.039  0.000  0.000  0.000  0.000  0.000  0.000  0.000  0.193
   17  0.007  0.000  0.000  0.000  0.000  0.000  0.000  0.000  0.000  0.000  0.000  0.000  0.000  0.000  0.000  0.000  0.007
   18  0.007  0.000  0.000  0.000  0.000  0.000  0.000  0.000  0.000  0.000  0.000  0.000  0.000  0.000  0.000  0.000  0.007
   19  0.007  0.000  0.000  0.000  0.000  0.000  0.000  0.000  0.000  0.000  0.000  0.000  0.000  0.000  0.000  0.000  0.007
   20  0.007  0.000  0.000  0.000  0.000  0.000  0.000  0.000  0.000  0.000  0.000  0.000  0.000  0.000  0.000  0.000  0.007
tot    0.031  0.000  0.052  0.065  0.000  0.000  0.326  0.286  0.157  0.000  0.000  0.000  0.001  0.000  0.000  0.000  0.917
```

In LAK+U, on a 7×3×2 mesh, the highest filled level is at 3.6002 eV. The settings and the last cycles are below, and then, as a sample of VASP's projections, those of the highest filled band of spin up at the first k-point. The atoms are 12 Cl, 4 V, 4 Tl, in that order.

```
ENCUT = 500
ISMEAR = 0
SIGMA = 0.03
ISPIN = 2
LDAU = True
LDAUL = -1 2 -1
LDAUU = 0.0 1.0 0.0
METAGGA = LAK
LORBIT = 1
RWIGS = 1.1 1.45 1.45

       N       E                     dE             d eps       ncg     rms          rms(c)
DAV:  18     0.187294246356E+03   -0.49462E-04   -0.48166E-04 11728   0.162E-01    0.306E-02
DAV:  19     0.187294226592E+03   -0.19764E-04   -0.10871E-04  7750   0.733E-02
   1 F= 0.18729423E+03 E0= 0.18729423E+03  d E =-.505112-110  mag=    11.9999

band   104 # energy    3.60018939 # occ.  1.00000000
ion      s     py     pz     px    dxy    dyz    dz2    dxz  x2-y2  fy3x2   fxyz   fyz2    fz3   fxz2   fzx2    fx3    tot
    1  0.000  0.000  0.003  0.012  0.000  0.000  0.000  0.000  0.000  0.000  0.000  0.000  0.000  0.000  0.000  0.000  0.015
    2  0.000  0.000  0.009  0.002  0.000  0.000  0.000  0.000  0.000  0.000  0.000  0.000  0.000  0.000  0.000  0.000  0.011
    3  0.000  0.000  0.001  0.002  0.000  0.000  0.000  0.000  0.000  0.000  0.000  0.000  0.000  0.000  0.000  0.000  0.003
    4  0.000  0.000  0.001  0.002  0.000  0.000  0.000  0.000  0.000  0.000  0.000  0.000  0.000  0.000  0.000  0.000  0.003
    5  0.000  0.000  0.009  0.002  0.000  0.000  0.000  0.000  0.000  0.000  0.000  0.000  0.000  0.000  0.000  0.000  0.011
    6  0.000  0.000  0.001  0.002  0.000  0.000  0.000  0.000  0.000  0.000  0.000  0.000  0.000  0.000  0.000  0.000  0.003
    7  0.000  0.000  0.003  0.012  0.000  0.000  0.000  0.000  0.000  0.000  0.000  0.000  0.000  0.000  0.000  0.000  0.015
    8  0.000  0.000  0.001  0.002  0.000  0.000  0.000  0.000  0.000  0.000  0.000  0.000  0.000  0.000  0.000  0.000  0.003
    9  0.000  0.000  0.009  0.002  0.000  0.000  0.000  0.000  0.000  0.000  0.000  0.000  0.000  0.000  0.000  0.000  0.011
   10  0.000  0.000  0.003  0.012  0.000  0.000  0.000  0.000  0.000  0.000  0.000  0.000  0.000  0.000  0.000  0.000  0.015
   11  0.000  0.000  0.009  0.002  0.000  0.000  0.000  0.000  0.000  0.000  0.000  0.000  0.000  0.000  0.000  0.000  0.011
   12  0.000  0.000  0.003  0.012  0.000  0.000  0.000  0.000  0.000  0.000  0.000  0.000  0.000  0.000  0.000  0.000  0.015
   13  0.000  0.000  0.000  0.000  0.000  0.000  0.082  0.071  0.039  0.000  0.000  0.000  0.000  0.000  0.000  0.000  0.192
   14  0.000  0.000  0.000  0.000  0.000  0.000  0.082  0.071  0.039  0.000  0.000  0.000  0.000  0.000  0.000  0.000  0.192
   15  0.000  0.000  0.000  0.000  0.000  0.000  0.082  0.071  0.039  0.000  0.000  0.000  0.000  0.000  0.000  0.000  0.192
   16  0.000  0.000  0.000  0.000  0.000  0.000  0.082  0.071  0.039  0.000  0.000  0.000  0.000  0.000  0.000  0.000  0.192
   17  0.008  0.000  0.000  0.000  0.000  0.000  0.000  0.000  0.000  0.000  0.000  0.000  0.000  0.000  0.000  0.000  0.008
   18  0.008  0.000  0.000  0.000  0.000  0.000  0.000  0.000  0.000  0.000  0.000  0.000  0.000  0.000  0.000  0.000  0.008
   19  0.008  0.000  0.000  0.000  0.000  0.000  0.000  0.000  0.000  0.000  0.000  0.000  0.000  0.000  0.000  0.000  0.008
   20  0.008  0.000  0.000  0.000  0.000  0.000  0.000  0.000  0.000  0.000  0.000  0.000  0.000  0.000  0.000  0.000  0.008
tot    0.032  0.000  0.052  0.065  0.000  0.000  0.329  0.283  0.156  0.000  0.000  0.000  0.000  0.000  0.000  0.000  0.917
```

The filled states of r²SCAN+U, per eV and atom, summed from VASP's projections with a Gaussian of standard deviation 0.15 eV, and the two spectra in barns per eV and atom, are below. Rows with next to no filled states are left out.

| Binding energy (eV) | Cl s | Cl p | Cl d | V s | V p | V d | V f | Tl s | Tl p | Tl d | At 1.5 keV | At 6 keV |
| --- | --- | --- | --- | --- | --- | --- | --- | --- | --- | --- | --- | --- |
| -0.2 | 0.000 | 0.002 | 0.000 | 0.000 | 0.000 | 0.016 | 0.000 | 0.000 | 0.000 | 0.000 | 18.7 | 0.175 |
| 0.0 | 0.000 | 0.016 | 0.001 | 0.000 | 0.000 | 0.182 | 0.000 | 0.002 | 0.001 | 0.000 | 55.4 | 0.48 |
| 0.2 | 0.000 | 0.048 | 0.003 | 0.001 | 0.001 | 0.645 | 0.000 | 0.005 | 0.002 | 0.000 | 102 | 0.82 |
| 0.4 | 0.000 | 0.057 | 0.006 | 0.002 | 0.001 | 0.825 | 0.000 | 0.003 | 0.002 | 0.000 | 121 | 0.923 |
| 0.6 | 0.000 | 0.040 | 0.006 | 0.002 | 0.001 | 0.553 | 0.000 | 0.002 | 0.002 | 0.000 | 96.1 | 0.722 |
| 0.8 | 0.000 | 0.015 | 0.003 | 0.001 | 0.000 | 0.208 | 0.000 | 0.001 | 0.001 | 0.000 | 52.3 | 0.396 |
| 1.0 | 0.000 | 0.002 | 0.000 | 0.000 | 0.000 | 0.029 | 0.000 | 0.000 | 0.000 | 0.000 | 19.1 | 0.149 |
| 1.2 | 0.000 | 0.000 | 0.000 | 0.000 | 0.000 | 0.001 | 0.000 | 0.000 | 0.000 | 0.000 | 5.15 | 0.0627 |
| 1.4 | 0.000 | 0.001 | 0.000 | 0.000 | 0.000 | 0.000 | 0.000 | 0.000 | 0.000 | 0.000 | 4.82 | 0.171 |
| 1.6 | 0.000 | 0.007 | 0.000 | 0.000 | 0.000 | 0.000 | 0.000 | 0.003 | 0.000 | 0.000 | 16.2 | 0.644 |
| 1.8 | 0.000 | 0.033 | 0.000 | 0.000 | 0.000 | 0.002 | 0.000 | 0.017 | 0.000 | 0.000 | 43.6 | 1.75 |
| 2.0 | 0.001 | 0.081 | 0.000 | 0.000 | 0.000 | 0.006 | 0.000 | 0.042 | 0.001 | 0.000 | 89.2 | 3.63 |
| 2.2 | 0.001 | 0.138 | 0.001 | 0.000 | 0.001 | 0.012 | 0.001 | 0.078 | 0.001 | 0.001 | 147 | 5.99 |
| 2.4 | 0.002 | 0.222 | 0.001 | 0.000 | 0.001 | 0.019 | 0.001 | 0.124 | 0.002 | 0.002 | 195 | 7.64 |
| 2.6 | 0.001 | 0.233 | 0.001 | 0.000 | 0.001 | 0.019 | 0.001 | 0.101 | 0.002 | 0.002 | 215 | 7.42 |
| 2.8 | 0.001 | 0.274 | 0.000 | 0.000 | 0.002 | 0.012 | 0.002 | 0.050 | 0.002 | 0.002 | 232 | 6.19 |
| 3.0 | 0.001 | 0.422 | 0.000 | 0.000 | 0.003 | 0.012 | 0.003 | 0.034 | 0.003 | 0.003 | 277 | 5.55 |
| 3.2 | 0.001 | 0.578 | 0.000 | 0.001 | 0.006 | 0.016 | 0.005 | 0.021 | 0.005 | 0.005 | 341 | 5.7 |
| 3.4 | 0.002 | 0.658 | 0.001 | 0.001 | 0.010 | 0.025 | 0.006 | 0.017 | 0.006 | 0.006 | 403 | 6.24 |
| 3.6 | 0.002 | 0.773 | 0.001 | 0.002 | 0.017 | 0.044 | 0.006 | 0.021 | 0.008 | 0.006 | 460 | 6.92 |
| 3.8 | 0.003 | 0.867 | 0.001 | 0.003 | 0.023 | 0.069 | 0.006 | 0.021 | 0.008 | 0.006 | 494 | 7.31 |
| 4.0 | 0.003 | 0.815 | 0.001 | 0.004 | 0.023 | 0.076 | 0.005 | 0.019 | 0.008 | 0.005 | 490 | 7.21 |
| 4.2 | 0.003 | 0.758 | 0.001 | 0.005 | 0.021 | 0.078 | 0.004 | 0.018 | 0.008 | 0.004 | 457 | 6.78 |
| 4.4 | 0.003 | 0.677 | 0.001 | 0.006 | 0.019 | 0.075 | 0.004 | 0.019 | 0.007 | 0.004 | 407 | 6.2 |
| 4.6 | 0.003 | 0.533 | 0.001 | 0.006 | 0.017 | 0.058 | 0.003 | 0.020 | 0.006 | 0.003 | 350 | 5.62 |
| 4.8 | 0.003 | 0.447 | 0.001 | 0.008 | 0.017 | 0.040 | 0.002 | 0.022 | 0.006 | 0.002 | 305 | 5.27 |
| 5.0 | 0.004 | 0.415 | 0.001 | 0.010 | 0.019 | 0.033 | 0.002 | 0.025 | 0.006 | 0.002 | 276 | 5.09 |
| 5.2 | 0.005 | 0.347 | 0.001 | 0.009 | 0.018 | 0.025 | 0.001 | 0.026 | 0.005 | 0.002 | 257 | 4.99 |
| 5.4 | 0.005 | 0.344 | 0.001 | 0.015 | 0.019 | 0.019 | 0.001 | 0.023 | 0.004 | 0.002 | 253 | 5.15 |
| 5.6 | 0.008 | 0.385 | 0.001 | 0.028 | 0.017 | 0.020 | 0.001 | 0.031 | 0.003 | 0.002 | 253 | 5.59 |
| 5.8 | 0.007 | 0.313 | 0.001 | 0.032 | 0.011 | 0.018 | 0.001 | 0.037 | 0.002 | 0.001 | 234 | 6.11 |
| 6.0 | 0.004 | 0.186 | 0.000 | 0.021 | 0.005 | 0.011 | 0.000 | 0.059 | 0.001 | 0.001 | 212 | 7.16 |
| 6.2 | 0.004 | 0.178 | 0.000 | 0.016 | 0.003 | 0.010 | 0.000 | 0.125 | 0.001 | 0.002 | 204 | 8.52 |
| 6.4 | 0.004 | 0.152 | 0.000 | 0.013 | 0.002 | 0.010 | 0.000 | 0.130 | 0.001 | 0.002 | 180 | 8.41 |
| 6.6 | 0.002 | 0.071 | 0.000 | 0.005 | 0.001 | 0.005 | 0.000 | 0.079 | 0.001 | 0.001 | 131 | 6.56 |
| 6.8 | 0.001 | 0.042 | 0.000 | 0.001 | 0.000 | 0.003 | 0.000 | 0.063 | 0.000 | 0.001 | 82.6 | 4.39 |
| 7.0 | 0.001 | 0.020 | 0.000 | 0.000 | 0.000 | 0.001 | 0.000 | 0.033 | 0.000 | 0.000 | 45.1 | 2.51 |
| 7.2 | 0.000 | 0.004 | 0.000 | 0.000 | 0.000 | 0.000 | 0.000 | 0.007 | 0.000 | 0.000 | 18.6 | 1.06 |
| 7.4 | 0.000 | 0.000 | 0.000 | 0.000 | 0.000 | 0.000 | 0.000 | 0.001 | 0.000 | 0.000 | 5.15 | 0.296 |
| 10.8 | 0.000 | 0.000 | 0.000 | 0.000 | 0.000 | 0.000 | 0.000 | 0.000 | 0.000 | 0.007 | 945 | 36.6 |
| 11.0 | 0.001 | 0.000 | 0.000 | 0.000 | 0.000 | 0.000 | 0.000 | 0.000 | 0.000 | 0.332 | 3750 | 145 |
| 11.2 | 0.005 | 0.003 | 0.000 | 0.000 | 0.000 | 0.000 | 0.000 | 0.000 | 0.000 | 2.795 | 8200 | 318 |
| 11.4 | 0.007 | 0.005 | 0.000 | 0.000 | 0.000 | 0.000 | 0.000 | 0.000 | 0.000 | 4.582 | 9940 | 385 |
| 11.6 | 0.002 | 0.002 | 0.000 | 0.000 | 0.000 | 0.000 | 0.000 | 0.000 | 0.000 | 1.628 | 6710 | 260 |
| 11.8 | 0.000 | 0.000 | 0.000 | 0.000 | 0.000 | 0.000 | 0.000 | 0.000 | 0.000 | 0.146 | 2550 | 98.7 |
| 12.0 | 0.000 | 0.000 | 0.000 | 0.000 | 0.000 | 0.000 | 0.000 | 0.000 | 0.000 | 0.003 | 548 | 21.2 |
| 15.4 | 0.003 | 0.000 | 0.000 | 0.000 | 0.000 | 0.000 | 0.000 | 0.000 | 0.000 | 0.000 | 91.5 | 3.3 |
| 15.6 | 0.095 | 0.000 | 0.000 | 0.000 | 0.001 | 0.001 | 0.000 | 0.000 | 0.000 | 0.001 | 329 | 11.9 |
| 15.8 | 0.569 | 0.000 | 0.000 | 0.001 | 0.004 | 0.004 | 0.001 | 0.001 | 0.001 | 0.004 | 690 | 24.9 |
| 16.0 | 0.753 | 0.000 | 0.000 | 0.002 | 0.005 | 0.006 | 0.001 | 0.001 | 0.001 | 0.004 | 936 | 33.7 |
| 16.2 | 0.656 | 0.000 | 0.000 | 0.002 | 0.006 | 0.007 | 0.001 | 0.001 | 0.000 | 0.002 | 985 | 35.4 |
| 16.4 | 0.675 | 0.001 | 0.000 | 0.003 | 0.007 | 0.007 | 0.002 | 0.000 | 0.000 | 0.001 | 943 | 33.9 |
| 16.6 | 0.594 | 0.001 | 0.000 | 0.003 | 0.007 | 0.006 | 0.002 | 0.000 | 0.000 | 0.000 | 852 | 30.6 |
| 16.8 | 0.528 | 0.001 | 0.000 | 0.004 | 0.007 | 0.006 | 0.001 | 0.000 | 0.000 | 0.000 | 697 | 25 |
| 17.0 | 0.303 | 0.001 | 0.000 | 0.006 | 0.004 | 0.002 | 0.001 | 0.000 | 0.000 | 0.000 | 488 | 17.6 |
| 17.2 | 0.192 | 0.001 | 0.000 | 0.006 | 0.002 | 0.000 | 0.000 | 0.000 | 0.000 | 0.000 | 286 | 10.3 |
| 17.4 | 0.049 | 0.000 | 0.000 | 0.002 | 0.000 | 0.000 | 0.000 | 0.000 | 0.000 | 0.000 | 128 | 4.63 |
| 17.6 | 0.003 | 0.000 | 0.000 | 0.000 | 0.000 | 0.000 | 0.000 | 0.000 | 0.000 | 0.000 | 38.5 | 1.39 |

The peaks at 1.5 keV are below. A peak's place in LAK is the energy that has the same share of the electrons above it.

| Phase | Binding energy (eV) | In LAK (eV) | Height (b/eV per atom) | Made of |
| --- | --- | --- | --- | --- |
| TlVCl3 | 0.4 ± <0.1 | 0.4 | 121 | V d 75%, Cl p 20% |
| TlVCl3 | 3.9 ± 0.1 | 3.8 | 496 | Cl p 86% |
| TlVCl3 | 11.4 ± 0.1 | 11.3 | 9940 | Tl d 100% |
| TlVCl3 | 16.2 ± 0.2 | 16.4 | 985 | Cl s 99% |

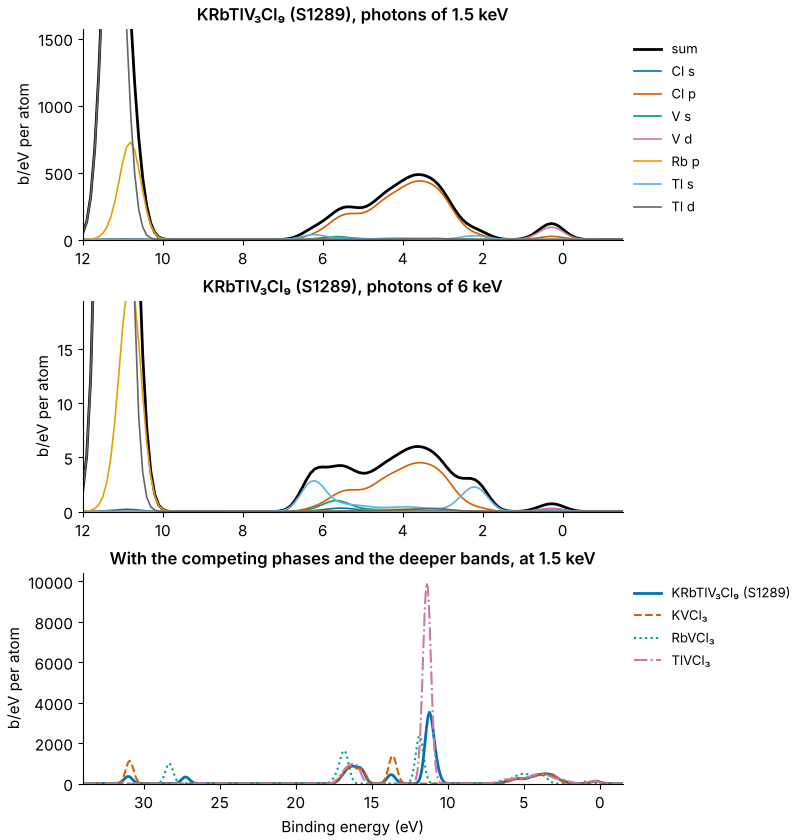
The valence photoemission of KRbTlV3Cl9 (S1289) in r²SCAN+U without spin–orbit coupling, by orbital at two photon energies, and beside its competing phases. Each crystal's energies are counted from its own valence top, or Fermi level if it has no gap, and lines are drawn 0.6 eV wide. The first two panels are scaled to the upper band, so a deeper peak may run off them.

### Wall times

Each is the whole time from the start to the converged result. Like runs can differ several times over from one machine to another.

```
VASP, r²SCAN+U, valence states, KRbTlV3Cl9 (S1289), 60 atoms, 500 eV, 3×3×2 k-points: 137.8 min on 16 virtual CPU cores (Intel(R) Xeon(R) Processor)
VASP, LAK+U, valence states, KRbTlV3Cl9 (S1289), 60 atoms, 500 eV, 3×3×2 k-points: 112.6 min on 16 virtual CPU cores (AMD EPYC)
VASP, r²SCAN+U, valence states, KVCl3, 20 atoms, 500 eV, 7×3×2 k-points: 7.8 min on 16 virtual CPU cores (Intel(R) Xeon(R) Processor)
VASP, LAK+U, valence states, KVCl3, 20 atoms, 500 eV, 7×3×2 k-points: 8.7 min on 16 virtual CPU cores (AMD EPYC)
VASP, r²SCAN+U, valence states, RbVCl3, 10 atoms, 500 eV, 5×5×5 k-points: 4.5 min on 16 virtual CPU cores (AMD EPYC)
VASP, LAK+U, valence states, RbVCl3, 10 atoms, 500 eV, 5×5×5 k-points: 4.0 min on 16 virtual CPU cores (AMD EPYC)
VASP, r²SCAN+U, valence states, TlVCl3, 20 atoms, 500 eV, 7×3×2 k-points: 4.6 min on 16 virtual CPU cores (AMD EPYC)
VASP, LAK+U, valence states, TlVCl3, 20 atoms, 500 eV, 7×3×2 k-points: 13.2 min on 16 virtual CPU cores (AMD EPYC)
```

## Surface energies, cleavage and equilibrium shape of KRbTlV₃Cl₉, polymorph S1289

### Set-up

The slabs are cut from polymorph S1289, as DFT relaxed it. All the spins start parallel. No other order or filling of the orbitals was tried in the slabs. U is 1 eV on V, as calculated for this crystal. The crystal's cell and atoms were relaxed without U, and are kept. Miller indices refer to the conventional P1 cell with a = 9.488, b = 11.325 and c = 15.000 Å, α = 75.4°, β = 84.1° and γ = 66.6°.

A face's energy γ is what it costs to make a unit of its area, found from a slab with two faces: γ = (E_slab − N e_crystal)/2A, where the slab has N atoms and A is the area of one side. It sets which faces a crystal shows, where it cleaves, and how much small particles or thin films pay for their surface.

The many faces and cuts are ranked first in PET-OMat, an open machine-learned potential trained on PBE and PBE+U, with the D3 dispersion correction added. The faces tried are the lattice's densest planes and those whose planes of atoms lie furthest apart. Each is cut between every two planes of atoms, through a plane whose atoms can be shared between the two sides, and along the path that breaks the weakest bonds, which needn't be flat. Every slab has the crystal's own composition. The lowest cuts are relaxed with their middle held, first in their own symmetry and then after a random shake of 0.1 Å.

### The ranking in PET-OMat

| Face | Spacing of lattice planes (Å) | Widest empty space between planes of atoms (Å) | Faces of its kind, with their opposites |
| --- | --- | --- | --- |
| (001) | 14.52 | 1.31 | 2 |
| (010) | 10.11 | 0.50 | 2 |
| (011) | 9.37 | 0.45 | 2 |
| (100) | 8.71 | 0.79 | 2 |
| (110) | 8.39 | 0.59 | 2 |
| (111) | 7.97 | 0.53 | 2 |
| (0 1 −1) | 7.52 | 0.45 | 2 |
| (101) | 7.48 | 1.11 | 2 |
| (1 0 −1) | 7.45 | 0.98 | 2 |
| (1 1 −1) | 6.72 | 0.35 | 2 |
| (131) | 3.77 | 1.82 | 2 |
| (103) | 4.24 | 1.38 | 2 |
| (1 0 −3) | 4.22 | 1.26 | 2 |

For the cuts that were relaxed the program returned the following, with energies in J/m². Each relaxation has at most 90 steps, and a shake is kept only if it gains over 0.02 J/m² and 4%. A result is rejected if an atom moves over 3 Å, atoms come too close, the slab swells by 2.4 Å or its surface energy falls below −0.03 J/m², which may also drop a real reconstruction. Broken bonds are counted for one surface cell, whose area is given. A bond's cutoff is put in the widest gap among that pair's distances in the crystal, between 1.15 and 1.4 times the shortest, which gives 4.05 Å for K–Cl, 4.08 Å for Rb–Cl, 4.07 Å for Tl–Cl and 3.10 Å for V–Cl.

| Face | Atoms | Area (Å²) | Like sides | Broken bonds | Largest move (Å) | As cut | Relaxed | Shaken |
| --- | --- | --- | --- | --- | --- | --- | --- | --- |
| (001) | 60 | 98.6 | no | 9 Tl–Cl, 6 Rb–Cl, 3 K–Cl | 0.41 | 0.352 | 0.307 | 0.307 |
| (101) | 120 | 191.4 | no | 12 Rb–Cl, 12 Tl–Cl, 12 K–Cl | 0.58 | 0.352 | 0.322 | 0.322 |
| (1 0 −1) | 120 | 192.0 | no | 12 Tl–Cl, 12 K–Cl, 12 Rb–Cl | 0.42 | 0.359 | 0.327 | 0.327 |
| (001) | 60 | 98.6 | no | 9 K–Cl, 3 Tl–Cl, 6 Rb–Cl | 0.37 | 0.397 | 0.362 | 0.362 |
| (1 0 −1) | 120 | 192.0 | no | 11 K–Cl, 13 Rb–Cl, 12 Tl–Cl, 1 V–Cl | 0.53 | 0.409 | 0.371 | 0.371 |
| (101) | 120 | 191.4 | no | 1 V–Cl, 13 Rb–Cl, 10 Tl–Cl, 13 K–Cl | 0.54 | 0.413 | 0.373 | 0.373 |
| (110) | 120 | 170.6 | no | 7 Tl–Cl, 5 K–Cl, 8 V–Cl, 8 Rb–Cl | 0.55 | 0.509 | 0.408 | 0.408 |
| (110) | 120 | 170.6 | no | 7 Tl–Cl, 5 K–Cl, 8 V–Cl, 7 Rb–Cl | 0.70 | 0.508 | 0.414 | 0.414 |
| (110) | 120 | 170.6 | no | 10 Tl–Cl, 2 Rb–Cl, 8 V–Cl, 7 K–Cl | 0.68 | 0.509 | 0.416 | 0.416 |
| (111) | 120 | 179.6 | no | 8 V–Cl, 12 Rb–Cl, 7 Tl–Cl, 3 K–Cl | 0.64 | 0.529 | 0.423 | 0.422 |
| (110) | 120 | 170.6 | no | 10 V–Cl, 4 K–Cl, 4 Tl–Cl, 10 Rb–Cl | 2.00 | 0.589 | 0.429 | 0.429 |
| (001) | 60 | 98.6 | no | 5 Rb–Cl, 3 V–Cl, 1 K–Cl, 9 Tl–Cl | 0.33 | 0.494 | 0.430 | 0.430 |
| (111) | 120 | 179.6 | no | 10 Tl–Cl, 7 Rb–Cl, 6 K–Cl, 8 V–Cl | 0.68 | 0.525 | 0.433 | 0.433 |
| (001) | 60 | 98.6 | no | 11 Tl–Cl, 5 Rb–Cl, 2 K–Cl, 1 V–Cl | 0.78 | 0.514 | 0.445 | 0.445 |
| (011) | 60 | 152.7 | no | 9 Rb–Cl, 8 V–Cl, 6 K–Cl, 3 Tl–Cl | 0.62 | 0.545 | 0.447 | 0.447 |
| (111) | 120 | 179.6 | no | 10 V–Cl, 12 Tl–Cl, 6 Rb–Cl, 3 K–Cl | 1.13 | 0.580 | 0.447 | 0.447 |
| (011) | 60 | 152.7 | no | 8 V–Cl, 5 Rb–Cl, 9 Tl–Cl, 4 K–Cl | 0.65 | 0.546 | 0.448 | 0.448 |
| (011) | 60 | 152.7 | no | 8 V–Cl, 6 Tl–Cl, 7 K–Cl, 5 Rb–Cl | 0.61 | 0.551 | 0.451 | 0.451 |
| (1 0 −3) | 180 | 338.9 | no | 7 V–Cl, 18 Tl–Cl, 15 K–Cl, 15 Rb–Cl | 0.40 | 0.520 | 0.453 | 0.453 |
| (103) | 180 | 337.9 | no | 16 Rb–Cl, 16 K–Cl, 6 V–Cl, 16 Tl–Cl | 0.49 | 0.520 | 0.454 | 0.454 |
| (1 0 −3) | 180 | 338.9 | no | 16 K–Cl, 6 V–Cl, 16 Rb–Cl, 16 Tl–Cl | 0.45 | 0.523 | 0.455 | 0.455 |
| (100) | 120 | 164.4 | no | 12 K–Cl, 12 Tl–Cl, 12 Rb–Cl | 0.49 | 0.526 | 0.456 | 0.456 |
| (010) | 60 | 141.6 | no | 4 K–Cl, 5 Tl–Cl, 8 V–Cl, 5 Rb–Cl | 0.64 | 0.568 | 0.458 | 0.458 |
| (1 1 −1) | 120 | 213.0 | no | 14 Tl–Cl, 10 K–Cl, 8 V–Cl, 12 Rb–Cl | 0.68 | 0.576 | 0.462 (cut to 15 steps, as more were rejected) | rejected |
| (010) | 60 | 141.6 | no | 8 V–Cl, 6 Tl–Cl, 5 K–Cl, 3 Rb–Cl | 0.52 | 0.569 | 0.464 | 0.464 |
| (1 1 −1) | 120 | 213.0 | no | 10 V–Cl, 7 Rb–Cl, 13 Tl–Cl, 8 K–Cl | 1.28 | 0.556 | 0.466 | 0.466 |
| (100) | 120 | 164.4 | no | 12 Rb–Cl, 12 K–Cl, 12 Tl–Cl | 0.56 | 0.530 | 0.468 | 0.468 |
| (011) | 120 | 305.3 | no | 17 Rb–Cl, 17 V–Cl, 11 K–Cl, 6 Tl–Cl | 0.79 | 0.577 | 0.469 | 0.469 |
| (1 1 −1) | 120 | 213.0 | no | 14 Tl–Cl, 11 Rb–Cl, 8 V–Cl, 13 K–Cl | 1.31 | 0.597 | 0.470 | 0.470 |
| (010) | 60 | 141.6 | no | 8 V–Cl, 5 Rb–Cl, 6 K–Cl, 3 Tl–Cl | 0.69 | 0.581 | 0.474 | 0.474 |
| (011) | 60 | 152.7 | no | 8 V–Cl, 5 Rb–Cl, 11 Tl–Cl, 3 K–Cl | 0.95 | 0.601 | 0.481 | 0.481 |
| (010) | 60 | 141.6 | no | 8 V–Cl, 7 K–Cl, 6 Tl–Cl, 2 Rb–Cl | 0.62 | 0.591 | 0.488 | 0.488 |
| (010) | 60 | 141.6 | no | 6 Rb–Cl, 8 V–Cl, 3 K–Cl, 6 Tl–Cl | 0.58 | 0.594 | 0.488 | 0.488 |
| (010) | 60 | 141.6 | no | 6 Rb–Cl, 8 V–Cl, 5 K–Cl, 4 Tl–Cl | 0.64 | 0.594 | 0.493 | 0.493 |
| (1 1 −1) | 120 | 213.0 | no | 14 Tl–Cl, 10 K–Cl, 8 V–Cl, 13 Rb–Cl | 0.65 | 0.611 | 0.499 (cut to 15 steps, as more were rejected) | rejected |
| (100) | 120 | 164.4 | no | 2 V–Cl, 9 Rb–Cl, 12 K–Cl, 12 Tl–Cl | 0.36 | 0.570 | 0.504 | 0.504 |
| (131) | 180 | 379.1 | no | 12 K–Cl, 12 Tl–Cl, 12 Rb–Cl, 24 V–Cl | 0.77 | 0.642 | 0.515 | 0.515 |
| (131) | 180 | 379.1 | no | 12 K–Cl, 24 V–Cl, 12 Tl–Cl, 12 Rb–Cl | 0.77 | 0.644 | 0.516 | 0.516 |
| (0 1 −1) | 120 | 190.3 | no | 8 V–Cl, 12 Rb–Cl, 12 Tl–Cl, 7 K–Cl | 1.02 | 0.622 | 0.518 | 0.517 |
| (0 1 −1) | 120 | 190.3 | no | 8 V–Cl, 12 Rb–Cl, 12 Tl–Cl, 8 K–Cl | 2.11 | 0.664 | 0.532 | 0.532 |
| (0 1 −1) | 120 | 190.3 | no | 9 Rb–Cl, 5 K–Cl, 12 V–Cl, 8 Tl–Cl | 2.02 | 0.715 | 0.538 | 0.538 |
| (0 1 −1) | 120 | 190.3 | no | 12 V–Cl, 6 K–Cl, 8 Tl–Cl, 8 Rb–Cl | 1.86 | 0.721 | 0.539 | 0.539 |
| (131) | 180 | 379.1 | no | 24 V–Cl, 16 Tl–Cl, 8 K–Cl, 15 Rb–Cl | 0.57 | 0.640 | 0.565 | 0.565 |
| (103) | 180 | 337.9 | no | 12 V–Cl, 13 K–Cl, 18 Tl–Cl, 15 Rb–Cl | 2.70 | 0.707 | 0.580 (cut to 40 steps, as more were rejected) | rejected |

A face's best cut is its lowest, though a tie within 5% goes to one with like sides, and then to the one with fewest atoms. The whole ranking took 8 minutes on a machine with 60 CPU cores.

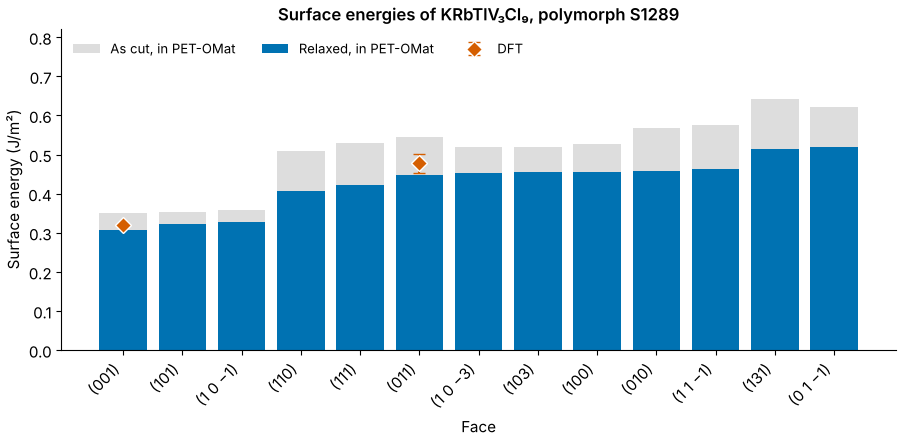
The energy of each face's best cut, before and after relaxing in PET-OMat, and in DFT for the faces that were run there, with their numerical errors where those are larger than the markers.

### The equilibrium shape

By Wulff's construction, the shape of least surface energy for its volume has each face at a distance from the centre in proportion to its γ. A face whose plane lies outside the others' doesn't appear. Where a slab's sides differ, both get their mean energy.

| Face | γ (J/m²) | Share of the area |
| --- | --- | --- |
| (001) | 0.307 | 24% |
| (101) | 0.322 | 20% |
| (1 0 −1) | 0.327 | 18% |
| (110) | 0.408 | 11% |
| (111) | 0.423 | 6% |
| (011) | 0.447 | 9% |
| (1 0 −3) | 0.453 | none |
| (103) | 0.454 | none |
| (100) | 0.456 | none |
| (010) | 0.458 | 10% |
| (1 1 −1) | 0.462 | under 1% |
| (131) | 0.515 | under 1% |
| (0 1 −1) | 0.518 | none |

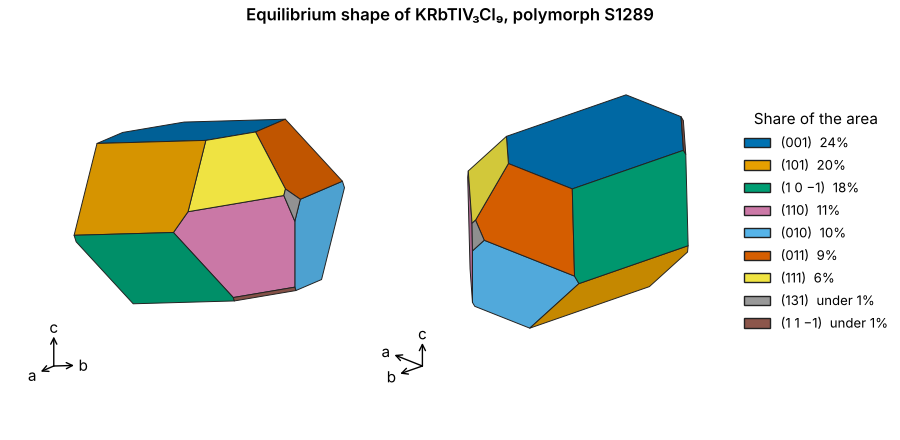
The equilibrium shape by Wulff's construction from PET-OMat's surface energies, seen from two directions. Faces that symmetry makes equal share a colour with their opposites, and the arrows are the cell's edges.

The mean over the area is Σ share × γ = 0.362 J/m², and the faces' spread about it is 16% of that. With the distances in units of γ, the shape has an area of 2.314 and a volume of 0.2795, so its shape factor A/V^(2/3) is 5.41, against (36π)^(1/3) = 4.84 for a sphere. The crystal has 23.85 Å³ an atom, so a particle whose volume is that of a cube of side L has a surface energy per atom of 22.62 meV/Å² × 5.41 × 23.85 Å³/L, which is 58 meV for 5 nm, 15 meV for 20 nm and 3 meV for 100 nm.

### Slabs in DFT

The faces (001) and (011) are calculated in r²SCAN+rVV10+U, in VASP with a 600 eV cutoff. Each run starts from PET-OMat's slab. After each DFT point, the next geometry is the least of PET-OMat's energy with its slope corrected to DFT's forces, within 0.2 Å.

#### The (001) face

The slab has 60 atoms in 1 repeat of the crystal, and as cut is 13.2 Å thick between its outermost atoms, with 15.9 Å of vacuum. Its surface cell is 9.488 by 11.325 Å at 66.6°, with an area of 98.59 Å², and its k-mesh is 2×2×1. The cut breaks 9 Tl–Cl bonds, 6 Rb–Cl bonds and 3 K–Cl bonds in each surface cell. For speed the projectors are applied in real space, here and in the crystal's run. Its two sides differ, so a dipole correction is applied, and the energy is the mean of the two. The 18 atoms nearest the middle are held.

The crystal itself is calculated first, in a cell with the same surface vectors and a 2×2×2 mesh, so that errors of the mesh cancel. VASP printed:

```
  FREE ENERGIE OF THE ION-ELECTRON SYSTEM (eV)
  ---------------------------------------------------
  free  energy   TOTEN  =      -808.89823664 eV

  energy  without entropy=     -808.89823664  energy(sigma->0) =     -808.89823664

 POSITION                                       TOTAL-FORCE (eV/Angst)
 -----------------------------------------------------------------------------------
      7.59826      5.96157     12.31941         0.038125     -0.014632      0.081175
      8.03641      7.83152      9.46337        -0.042845      0.018395     -0.073038
      2.09769      4.24028      2.22797         0.043646     -0.019990     -0.083426
     11.98311      6.12799      5.08920        -0.041843      0.018511      0.072766
      4.85887      7.16982     10.88578        -0.068616      0.026157     -0.044775
     10.78064      6.65663     10.94049         0.069394     -0.032836      0.056788
      7.33157      1.97367      3.64961        -0.069707      0.031400      0.043461
      6.76509      8.39202      3.70863         0.069660     -0.029998     -0.055951
      9.70173      5.10089      7.92162         0.025521     -0.011549     -0.063699
      5.93984      8.75368     13.84314        -0.032198      0.013447      0.066198
      5.66814      6.84191      6.65451         0.028029     -0.011292      0.064980
      8.47243      3.57087      0.65604        -0.027027      0.013806     -0.065327
     10.62180     12.89500     12.31783         0.042148     -0.015323      0.076046
      6.54576      4.36276      9.46903        -0.039355      0.017153     -0.074273
      0.58705      0.76892      2.24347         0.040747     -0.019069     -0.077007
     10.46947      2.66195      5.09363        -0.040750      0.017743      0.072947
      3.36145      3.66819     10.86765        -0.069193      0.033161     -0.046691
      9.30132      3.18718     10.87620         0.071661     -0.031004      0.055362
     10.31619      8.87758      3.67764        -0.065551      0.032347      0.046330
      5.24184      4.92952      3.68580         0.070922     -0.030705     -0.052231
     12.76231     11.94403      7.95777         0.025088     -0.011038     -0.061591
      4.41359      5.27007     13.83979        -0.027102      0.014233      0.067044
      4.09736      3.35402      6.66566         0.029053     -0.014547      0.066368
     11.39755     10.48071      0.70981        -0.029543      0.012929     -0.069581
      9.11110      9.42615     12.32280         0.038899     -0.017531      0.076861
      9.55678     11.29701      9.46439        -0.039274      0.019801     -0.075316
      3.59301      7.70766      2.23928         0.040781     -0.019445     -0.083004
     13.47618      9.58232      5.10154        -0.041059      0.017570      0.073577
      6.38158     10.61926     10.82552        -0.067875      0.028818     -0.046698
     12.28453     10.08200     10.91571         0.069562     -0.027955      0.054275
      8.83398      5.44349      3.67169        -0.070044      0.027703      0.046983
      3.73415      1.46598      3.68501         0.072392     -0.030479     -0.053292
     11.17050      8.49841      7.91932         0.026388     -0.008907     -0.063426
      7.50079     12.19734     13.85996        -0.031511      0.010700      0.069218
      7.10342     10.27575      6.69276         0.029651     -0.013439      0.065726
      9.91292      6.98267      0.66946        -0.023546      0.009083     -0.066953
      8.69848      7.55742      6.19450        -0.000586     -0.000415      0.001346
      4.71737      9.22646      8.41009        -0.001211      0.002661      0.003927
      1.73608      2.36890      8.39834        -0.002354      0.000168      0.005131
     12.40111      7.98810     13.39767         0.002798     -0.000376      0.001147
      9.39585      3.13602      2.86912         0.016625     -0.004872     -0.006874
      4.69227      7.23233      4.45824        -0.023784      0.007887      0.001775
      6.92173      8.32291     11.66236         0.024964     -0.005019      0.003101
      8.72935      5.48637     10.12272        -0.016249      0.009248     -0.001201
     12.38422     10.05485      2.88901         0.014798     -0.009509     -0.002505
      3.17251      3.76990      4.45831        -0.020138      0.010874     -0.001791
      5.41142      4.85644     11.65556         0.016865     -0.010777      0.006949
     11.74589     12.39738     10.11806        -0.020190      0.004829      0.008776
     10.89153      6.59311      2.87230         0.015526     -0.008294     -0.011809
      6.18064     10.69102      4.47439        -0.021196      0.009848      0.001167
      8.43745     11.77593     11.65714         0.019498     -0.013217      0.003421
     10.22182      8.93673     10.11774        -0.019323      0.009681     -0.000222
      5.31860      2.85172      1.14249         0.000624      0.000284     -0.005243
      7.23494      4.05120      6.18883         0.000005     -0.000020      0.000346
     13.88475     11.51026     13.38873         0.001248     -0.003025      0.000583
     10.23332     11.00066      6.18178        -0.000177      0.000315      0.000667
     10.90022      4.53357     13.45527         0.003560     -0.001605      0.004286
      8.35890      9.71870      1.13099         0.004487     -0.001537     -0.002154
      3.23283      5.81286      8.37451        -0.004912      0.001951     -0.007037
      6.87166      6.30464      1.11430         0.004492     -0.002297     -0.003612
 -----------------------------------------------------------------------------------
    total drift:                               -0.001834     -0.001392      0.006300
```

Its 60 atoms have −808.8982 eV, or −13.48164 eV each, and its largest force is 0.096 eV/Å. Those leftover forces are taken off the slab's, and the work that they do is added back to its energy, so that only the face moves the atoms.

The slab's point 1:

```
       N       E                     dE             d eps       ncg     rms          rms(c)
DAV:   1    -0.805149903061E+03   -0.80515E+03   -0.16243E+01  9615   0.198E+01    0.209E+01
DAV:   2    -0.805105211726E+03    0.44691E-01   -0.20388E+00 10560   0.645E+00    0.139E+01
DAV:   3    -0.804986706273E+03    0.11851E+00   -0.10358E+00 10230   0.595E+00    0.332E+00
DAV:   4    -0.804997645507E+03   -0.10939E-01   -0.28440E-01 10515   0.204E+00    0.354E+00
DAV:   5    -0.804993829591E+03    0.38159E-02   -0.60823E-02 10320   0.189E+00    0.209E+00
DAV:   6    -0.804986737446E+03    0.70921E-02   -0.23496E-02 10425   0.762E-01    0.122E+00
DAV:   7    -0.804975106577E+03    0.11631E-01   -0.17117E-02 10425   0.575E-01    0.666E-01
DAV:   8    -0.804974492595E+03    0.61398E-03   -0.13957E-02 10335   0.352E-01    0.666E-01
DAV:   9    -0.804974484256E+03    0.83390E-05   -0.16307E-03 10095   0.179E-01    0.739E-01
DAV:  10    -0.804974011012E+03    0.47324E-03   -0.70688E-04 10275   0.124E-01    0.116E+00
DAV:  11    -0.804973426293E+03    0.58472E-03   -0.64825E-03  9315   0.472E-01    0.282E-01
DAV:  12    -0.804973636595E+03   -0.21030E-03   -0.25301E-03 10455   0.143E-01    0.308E-01
DAV:  13    -0.804973409718E+03    0.22688E-03   -0.39947E-04  8790   0.831E-02    0.224E-01
DAV:  14    -0.804973924214E+03   -0.51450E-03   -0.19605E-04  7275   0.505E-02    0.283E-01
DAV:  15    -0.804974908588E+03   -0.98437E-03   -0.35867E-04  7770   0.622E-02    0.250E-01
DAV:  16    -0.804977884154E+03   -0.29756E-02   -0.17981E-03  7590   0.127E-01    0.164E-01
DAV:  17    -0.804978509264E+03   -0.62511E-03   -0.13601E-03  9105   0.844E-02    0.200E-01
DAV:  18    -0.804978675492E+03   -0.16623E-03   -0.12157E-04  6930   0.593E-02    0.182E-01
DAV:  19    -0.804979536933E+03   -0.86144E-03   -0.15821E-04  6915   0.492E-02    0.140E-01
DAV:  20    -0.804980522021E+03   -0.98509E-03   -0.35065E-04  7980   0.524E-02    0.513E-02
DAV:  21    -0.804980772624E+03   -0.25060E-03   -0.12309E-04  6795   0.431E-02    0.656E-02
DAV:  22    -0.804980848032E+03   -0.75408E-04   -0.14556E-05  4740   0.320E-02    0.593E-02
DAV:  23    -0.804981375282E+03   -0.52725E-03   -0.16834E-04  7365   0.418E-02    0.130E-01
DAV:  24    -0.804981408552E+03   -0.33271E-04   -0.16274E-05  4845   0.293E-02    0.112E-01
DAV:  25    -0.804981492852E+03   -0.84299E-04   -0.19084E-05  4815   0.307E-02    0.332E-02
DAV:  26    -0.804981623856E+03   -0.13100E-03   -0.42441E-05  5100   0.349E-02    0.160E-02
DAV:  27    -0.804981708307E+03   -0.84450E-04   -0.50515E-05  5520   0.334E-02    0.241E-02
DAV:  28    -0.804981744557E+03   -0.36250E-04   -0.19006E-05  4830   0.327E-02    0.191E-02
DAV:  29    -0.804981778289E+03   -0.33732E-04   -0.41219E-05  5235   0.291E-02    0.810E-03
DAV:  30    -0.804981793130E+03   -0.14841E-04   -0.10910E-05  4725   0.294E-02
   1 F= -.80498179E+03 E0= -.80498179E+03  d E =-.250494E-70  mag=    36.0000

  FREE ENERGIE OF THE ION-ELECTRON SYSTEM (eV)
  ---------------------------------------------------
  free  energy   TOTEN  =      -804.98179313 eV

  energy  without entropy=     -804.98179313  energy(sigma->0) =     -804.98179313

 dipolmoment           0.000000      0.000000     -0.005893 electrons x Angstroem

 POSITION                                       TOTAL-FORCE (eV/Angst)
 -----------------------------------------------------------------------------------
      8.35676      3.59037      7.99936        -0.080081      0.072011     -0.075862
      9.96467      6.99580      7.95796        -0.113843      0.050451     -0.046686
      6.82685      0.11141      8.01095        -0.090852      0.006870     -0.076920
      2.10298      4.22406      9.51411         0.024299     -0.009124     -0.058705
      3.60536      7.71357      9.52577         0.021844     -0.006123     -0.045406
      0.57984      0.77645      9.53038         0.038922     -0.017608     -0.048715
      7.31035      1.97700     10.95487        -0.059953      0.017716      0.024674
      8.83452      5.46075     10.96155        -0.057053      0.033043     -0.019018
     10.30229      8.87261     10.96701        -0.057432      0.030194     -0.021912
      3.73992      1.45684     10.95940         0.063510     -0.030496     -0.062538
      5.24809      4.92998     10.95649         0.068567     -0.025811     -0.057222
      6.77522      8.39021     10.99973         0.091104     -0.040428     -0.087119
     11.98311      6.12799     12.38316        -0.022459      0.002467      0.039162
     10.46947      2.66195     12.38759        -0.045292      0.035648      0.015957
     13.47618      9.58232     12.39550        -0.077465      0.026314     -0.005224
      5.66814      6.84191     13.94846         0.011218     -0.019170      0.009944
      4.09736      3.35402     13.95961         0.032644     -0.017456      0.016737
      7.10342     10.27575     13.98671         0.019827      0.000070     -0.004611
     11.17050      8.49841     15.21327         0.025063     -0.004276     -0.034300
      9.70173      5.10089     15.21558        -0.002202     -0.018081     -0.037134
      8.26057      1.55240     15.25173         0.014760     -0.001046     -0.033553
      8.03641      7.83152     16.75733        -0.047133      0.057465     -0.011939
      5.05503      0.90538     16.75834        -0.046877      0.038537      0.002648
      6.54576      4.36276     16.76299        -0.044568     -0.024962     -0.054689
      1.87593      0.24516     18.11687        -0.058338      0.027045     -0.035710
      3.36405      3.67175     18.18418        -0.060372      0.035795      0.022377
      9.30726      3.19276     18.18872         0.070241     -0.027175      0.053436
      4.88669      7.14349     18.10422        -0.071778      0.023853     -0.015703
     12.28956     10.08740     18.22320         0.053401     -0.028350      0.044217
     10.78149      6.64009     18.22717         0.067030     -0.022878      0.051827
      6.14209      2.48918     19.63071         0.022426      0.000209      0.035008
      7.60708      5.97350     19.62604         0.020928     -0.006017      0.035951
      9.12141      9.41511     19.63572         0.034030     -0.026637      0.034902
      4.44793      5.30255     21.14122        -0.096917      0.006670      0.062220
      5.81152      8.79823     21.09091        -0.083795      0.024797      0.091747
      2.97657      1.79352     21.16773        -0.088921      0.081986      0.057135
      8.69848      7.55742     13.48845        -0.019672      0.009291      0.054750
      1.73608      2.36890     15.69230        -0.010978     -0.006990     -0.002373
      4.71737      9.22646     15.70404         0.018893      0.022456     -0.023400
     12.50543      7.88796     20.45721         0.028552     -0.012048     -0.038967
      9.37377      3.12538     10.14697         0.047121     -0.021879      0.031477
     10.92611      6.58912     10.14900         0.040814     -0.017378      0.031611
     12.38088     10.06852     10.15099         0.037962     -0.033335      0.038632
      4.69166      7.23987     11.74152        -0.014111     -0.002618      0.003961
      3.16861      3.76677     11.74809        -0.004216      0.002635     -0.003575
      1.67034      0.30013     11.75578        -0.011957      0.013166      0.003911
     10.20757      8.93656     17.41527        -0.009122      0.008996      0.027649
      7.23968      2.01344     17.41423        -0.009723      0.002888      0.027709
      8.71656      5.49273     17.42573        -0.009699      0.001743      0.020692
      5.44285      4.86070     18.97317         0.046545     -0.035529     -0.010445
      3.93681      1.36813     18.98494         0.050042     -0.014692     -0.012024
      6.89764      8.33712     18.98711         0.070382     -0.030182     -0.014716
      5.25046      2.87179      8.41637         0.030969     -0.017934      0.060963
      5.73157      0.60903     13.47574        -0.004560      0.001893      0.027488
      7.23494      4.05120     13.48279        -0.004401      0.000539      0.025081
      9.35865      1.18004     20.71431         0.035433     -0.021267     -0.060357
      7.18784      6.19952      8.45321         0.074722     -0.031676      0.087035
      8.63252      9.56642      8.45224         0.072863     -0.027139      0.086560
      3.23283      5.81286     15.66847        -0.018024      0.003989     -0.047542
     11.28064      4.36879     20.75549         0.087683     -0.040435     -0.079095
 -----------------------------------------------------------------------------------
    total drift:                               -0.001575      0.000971      0.035940
```

The slab's point 2, which is its lowest:

```
       N       E                     dE             d eps       ncg     rms          rms(c)
DAV:   1    -0.803588831237E+03   -0.80359E+03   -0.39034E+02  8685   0.591E+01    0.500E+00
DAV:   2    -0.804906141665E+03   -0.13173E+01   -0.96790E+00  9840   0.113E+01    0.154E+00
DAV:   3    -0.804979220513E+03   -0.73079E-01   -0.69408E-01 11010   0.421E+00    0.103E+00
DAV:   4    -0.804984100842E+03   -0.48803E-02   -0.79324E-02 10710   0.130E+00    0.673E-01
DAV:   5    -0.804984922230E+03   -0.82139E-03   -0.18205E-02 10365   0.553E-01    0.495E-01
DAV:   6    -0.804985670054E+03   -0.74782E-03   -0.61002E-03 10785   0.262E-01    0.453E-01
DAV:   7    -0.804985936369E+03   -0.26632E-03   -0.21607E-03 10725   0.153E-01    0.551E-01
DAV:   8    -0.804986178101E+03   -0.24173E-03   -0.16281E-03  9285   0.119E-01    0.724E-01
DAV:   9    -0.804986394364E+03   -0.21626E-03   -0.10805E-03  9750   0.936E-02    0.106E+00
DAV:  10    -0.804986882159E+03   -0.48779E-03   -0.72176E-04  9720   0.867E-02    0.842E-01
DAV:  11    -0.804987818113E+03   -0.93595E-03   -0.12669E-03  9705   0.117E-01    0.393E-01
DAV:  12    -0.804987833729E+03   -0.15617E-04   -0.34160E-04  9030   0.711E-02    0.475E-01
DAV:  13    -0.804987797806E+03    0.35923E-04   -0.95439E-05  6135   0.357E-02    0.373E-01
DAV:  14    -0.804987817442E+03   -0.19636E-04   -0.68696E-04  7845   0.656E-02    0.319E-01
DAV:  15    -0.804987878435E+03   -0.60994E-04   -0.19282E-04  8250   0.505E-02    0.302E-01
DAV:  16    -0.804987903649E+03   -0.25214E-04   -0.21418E-05  5055   0.313E-02    0.295E-01
DAV:  17    -0.804987971531E+03   -0.67882E-04   -0.22850E-05  4980   0.287E-02    0.200E-01
DAV:  18    -0.804988063819E+03   -0.92289E-04   -0.16003E-04  7005   0.444E-02    0.617E-02
DAV:  19    -0.804988077776E+03   -0.13956E-04   -0.20306E-05  5040   0.307E-02
   1 F= -.80498808E+03 E0= -.80498808E+03  d E =-.434710E-75  mag=    36.0000

  FREE ENERGIE OF THE ION-ELECTRON SYSTEM (eV)
  ---------------------------------------------------
  free  energy   TOTEN  =      -804.98807778 eV

  energy  without entropy=     -804.98807778  energy(sigma->0) =     -804.98807778

 dipolmoment           0.000000      0.000000     -0.016271 electrons x Angstroem

 POSITION                                       TOTAL-FORCE (eV/Angst)
 -----------------------------------------------------------------------------------
      8.35038      3.60712      8.01215        -0.021437      0.008051     -0.057867
      9.93193      7.01230      7.98680        -0.013076      0.006525     -0.064663
      6.82320      0.09981      8.02083        -0.024534      0.012746     -0.062968
      2.10308      4.22644      9.52258         0.048291     -0.021621     -0.084528
      3.60583      7.71181      9.53733         0.044581     -0.022925     -0.087325
      0.58524      0.77382      9.53908         0.043796     -0.020608     -0.078721
      7.32093      1.96929     10.96197        -0.073769      0.033260      0.040899
      8.84586      5.45584     10.96984        -0.076540      0.028560      0.047966
     10.31336      8.87060     10.97355        -0.071798      0.036031      0.047313
      3.73971      1.45773     10.97262         0.075265     -0.031986     -0.053043
      5.24865      4.92817     10.97066         0.075068     -0.030096     -0.053439
      6.78165      8.38753     11.00976         0.069007     -0.030062     -0.052342
     11.98311      6.12799     12.38316        -0.000044     -0.003337      0.089584
     10.46947      2.66195     12.38759        -0.031066      0.025386      0.054373
     13.47618      9.58232     12.39550        -0.049316      0.011803      0.036501
      5.66814      6.84191     13.94846         0.022716     -0.022636      0.045673
      4.09736      3.35402     13.95961         0.040029     -0.022345      0.050683
      7.10342     10.27575     13.98671         0.027862     -0.004056      0.028942
     11.17050      8.49841     15.21327         0.028931     -0.005228     -0.055325
      9.70173      5.10089     15.21558         0.003489     -0.018879     -0.060107
      8.26057      1.55240     15.25173         0.020513     -0.006437     -0.057897
      8.03641      7.83152     16.75733        -0.043353      0.050770     -0.033589
      5.05503      0.90538     16.75834        -0.035002      0.034986     -0.028170
      6.54576      4.36276     16.76299        -0.029405     -0.029292     -0.085499
      1.88539      0.23981     18.11015        -0.066912      0.028183     -0.042530
      3.37551      3.66825     18.17936        -0.076311      0.033919     -0.042941
      9.30976      3.19239     18.17225         0.075376     -0.032230      0.060644
      4.89093      7.13979     18.10334        -0.065515      0.025965     -0.040643
     12.28754     10.08487     18.21098         0.074785     -0.029845      0.057745
     10.78318      6.64288     18.21288         0.072961     -0.036302      0.060713
      6.14393      2.48985     19.61985         0.045199     -0.017082      0.083591
      7.60880      5.97220     19.61594         0.041487     -0.019363      0.087983
      9.12292      9.41129     19.62684         0.042069     -0.015587      0.083583
      4.43572      5.29615     21.12995        -0.022007      0.016390      0.061827
      5.80261      8.79157     21.08901        -0.024341      0.010376      0.057443
      2.96739      1.81158     21.15118        -0.027125      0.006434      0.067347
      8.69848      7.55742     13.48845        -0.014499      0.008468      0.060265
      1.73608      2.36890     15.69230        -0.006195     -0.010431     -0.009354
      4.71737      9.22646     15.70404         0.021707      0.018459     -0.023964
     12.51387      7.87896     20.43326         0.004130     -0.001107      0.004937
      9.38201      3.12148     10.15282         0.006751     -0.003153     -0.022386
     10.93063      6.58775     10.15894         0.010117     -0.006398     -0.029728
     12.39000     10.06207     10.15813         0.008467     -0.003710     -0.015438
      4.69422      7.23822     11.74705        -0.027918      0.013218     -0.008212
      3.16946      3.76639     11.75310        -0.027209      0.014882     -0.012071
      1.67218      0.29954     11.76125        -0.026097      0.008558     -0.007979
     10.20792      8.93662     17.41267        -0.022804      0.010882     -0.000298
      7.24089      2.01275     17.41093        -0.020785      0.005266      0.008344
      8.71800      5.49247     17.42247        -0.016970      0.010453     -0.000922
      5.45058      4.85618     18.96976         0.007900     -0.001922      0.013842
      3.94534      1.36581     18.97989         0.012728     -0.014997      0.010403
      6.90509      8.33047     18.98580         0.014264      0.000952      0.010552
      5.27836      2.85462      8.46424         0.001603     -0.000150     -0.009507
      5.73157      0.60903     13.47574         0.000165      0.000262      0.036639
      7.23494      4.05120     13.48279         0.000111     -0.003711      0.032284
      9.38389      1.16531     20.66243         0.002556     -0.003074      0.005994
      7.18519      6.19759      8.52448        -0.004105      0.002484     -0.012349
      8.63892      9.57442      8.51904        -0.003008     -0.000485     -0.012109
      3.23283      5.81286     15.66847        -0.014372      0.005694     -0.052310
     11.28683      4.36757     20.68544        -0.006407      0.000094      0.012159
 -----------------------------------------------------------------------------------
    total drift:                               -0.037161      0.023028     -0.036713

 magnetization (x)

# of ion       s       p       d       f       tot
--------------------------------------------------
    1        0.000   0.002   0.000   0.000   0.002
    2        0.000   0.000   0.000   0.000   0.001
    3        0.000   0.002   0.000   0.000   0.002
    4       -0.000  -0.007   0.000   0.000  -0.007
    5       -0.000  -0.007   0.000   0.000  -0.007
    6       -0.000  -0.007   0.000   0.000  -0.008
    7       -0.000  -0.003   0.000   0.000  -0.003
    8       -0.000  -0.004   0.000   0.000  -0.004
    9       -0.000  -0.004   0.000   0.000  -0.005
   10       -0.000  -0.003   0.000   0.000  -0.003
   11       -0.000  -0.003   0.000   0.000  -0.003
   12       -0.000  -0.003   0.000   0.000  -0.004
   13       -0.000  -0.006   0.000   0.000  -0.007
   14       -0.000  -0.007   0.000   0.000  -0.007
   15       -0.000  -0.006   0.000   0.000  -0.007
   16        0.000   0.002   0.000   0.000   0.003
   17        0.000   0.003   0.000   0.000   0.003
   18        0.000   0.003   0.000   0.000   0.003
   19        0.000   0.002   0.000   0.000   0.002
   20        0.000   0.002   0.000   0.000   0.002
   21        0.000   0.003   0.000   0.000   0.003
   22       -0.000  -0.007   0.000   0.000  -0.007
   23       -0.000  -0.006   0.000   0.000  -0.007
   24       -0.000  -0.007   0.000   0.000  -0.007
   25       -0.000  -0.003   0.000   0.000  -0.003
   26       -0.000  -0.004   0.000   0.000  -0.004
   27       -0.000  -0.003   0.000   0.000  -0.004
   28       -0.000  -0.003   0.000   0.000  -0.004
   29       -0.000  -0.003   0.000   0.000  -0.004
   30       -0.000  -0.003   0.000   0.000  -0.003
   31       -0.000  -0.007   0.000   0.000  -0.008
   32       -0.000  -0.007   0.000   0.000  -0.007
   33       -0.000  -0.007   0.000   0.000  -0.007
   34        0.000   0.002   0.000   0.000   0.002
   35        0.000   0.005   0.000   0.000   0.005
   36        0.000   0.002   0.000   0.000   0.002
   37        0.003   0.000   0.001   0.000   0.004
   38        0.003   0.000   0.001   0.000   0.004
   39        0.002   0.000   0.001   0.000   0.003
   40        0.003  -0.000   0.001   0.000   0.004
   41        0.010   0.010   2.402   0.000   2.423
   42        0.010   0.010   2.399   0.000   2.420
   43        0.010   0.010   2.402   0.000   2.423
   44        0.010   0.010   2.400   0.000   2.421
   45        0.010   0.010   2.398   0.000   2.419
   46        0.010   0.010   2.402   0.000   2.423
   47        0.010   0.011   2.399   0.000   2.420
   48        0.010   0.011   2.399   0.000   2.420
   49        0.010   0.011   2.400   0.000   2.421
   50        0.010   0.010   2.401   0.000   2.422
   51        0.010   0.010   2.401   0.000   2.422
   52        0.010   0.010   2.403   0.000   2.424
   53        0.002   0.000   0.001   0.000   0.003
   54        0.002   0.000   0.001   0.000   0.003
   55        0.002   0.000   0.001   0.000   0.003
   56        0.002   0.000   0.001   0.000   0.003
   57       -0.001   0.006  -0.000   0.000   0.005
   58       -0.001   0.006  -0.000   0.000   0.005
   59       -0.000   0.004  -0.000   0.000   0.004
   60       -0.002   0.006  -0.000   0.000   0.004
--------------------------------------------------
tot          0.129   0.054  28.813   0.005  29.001
```

The whole job in r²SCAN+rVV10+U, with the crystal's run, took 149 minutes on a machine with 60 CPU cores. For each point the relaxation's driver returned the following. Its force is the largest on a free atom, after the crystal's are taken off.

| Point | Energy (eV) | Work added back (eV) | Largest force (eV/Å) | Surface energy (J/m²) | Expected further fall (J/m²) | Electronic cycles |
| --- | --- | --- | --- | --- | --- | --- |
| 1 | −804.9818 | 0.0279 | 0.126 | 0.3205 | 0.0017 | 30 |
| 2 | −804.9881 | 0.0135 | 0.019 | 0.3188 | 0.0000 | 19 |

At the lowest point, γ = (E_slab + W − N e_crystal)/2A = (−804.9881 + (0.0135) − 60 × (−13.48164))/(2 × 98.59) = 0.01990 eV/Å², or 0.319 J/m². PET-OMat gave 0.307. The largest force on a held atom is 0.10 eV/Å. The relaxation ends here, since the forces on free atoms are under 0.04 eV/Å.

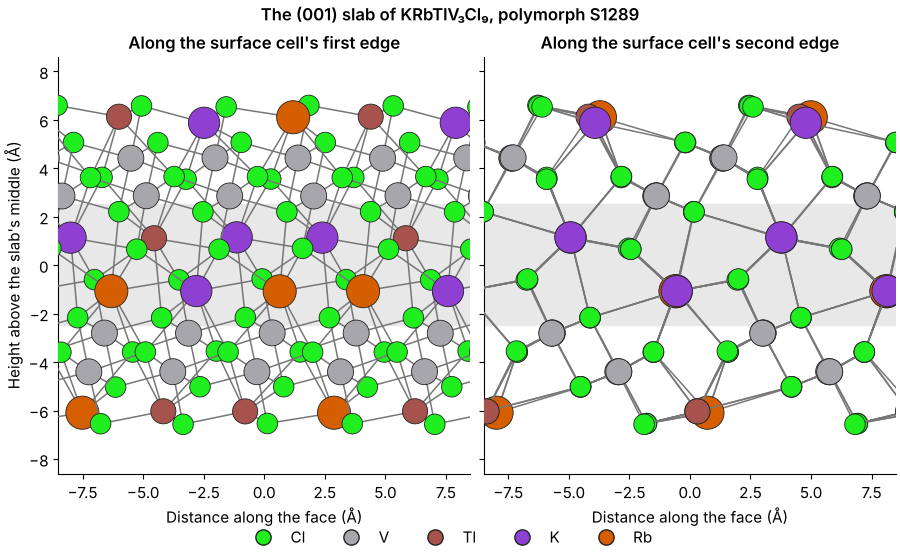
The (001) slab at its lowest point in DFT, seen edge on from two directions, with vacuum above and below. The grey band spans the atoms that were held where the crystal has them.

To test the thickness, the same cut is relaxed in PET-OMat with more repeats and a deeper skin of free atoms, in the cut's own symmetry. It returned:

| Atoms | Thickness (Å) | Energy (eV) | Crystal's energy per atom (eV) | γ (J/m²) |
| --- | --- | --- | --- | --- |
| 60 | 13.20 | −283.2821 | −4.784437 | 0.3075 |
| 120 | 27.72 | −570.3588 | −4.784437 | 0.3066 |
| 180 | 42.24 | −857.4253 | −4.784437 | 0.3066 |

To test the mesh, the first point is run again on 3×3×1, with the crystal on 3×3×2. The crystal's energy and then the slab's:

```
  FREE ENERGIE OF THE ION-ELECTRON SYSTEM (eV)
  ---------------------------------------------------
  free  energy   TOTEN  =      -808.89844825 eV

  energy  without entropy=     -808.89844825  energy(sigma->0) =     -808.89844825

  FREE ENERGIE OF THE ION-ELECTRON SYSTEM (eV)
  ---------------------------------------------------
  free  energy   TOTEN  =      -804.98246651 eV

  energy  without entropy=     -804.98246651  energy(sigma->0) =     -804.98246651
```

With 0.0249 eV of work added back, they give 0.3202 J/m² against 0.3205, a change of −0.0003.

Once relaxed it has Cl, Tl and Rb outermost on top and Cl, Rb and Tl below. The atom that moved most is Tl 60, by 0.43 Å. The atoms are numbered in the order of VASP's output. In the table x and y lie in the face and z is the height above the slab's middle, all in Å. The move is from the atom's place in the crystal, and a positive outward move is away from the middle. Neighbours are counted out to the bonds' cutoffs.

| Atom | x | y | z | Move | Outward | Neighbours in the crystal, as cut and relaxed |
| --- | --- | --- | --- | --- | --- | --- |
| Cl 1 | 8.350 | 3.607 | −6.540 | 0.142 | −0.062 | 5, 3, 3 |
| Cl 2 | 9.932 | 7.012 | −6.565 | 0.042 | −0.023 | 5, 3, 3 |
| Cl 3 | 6.823 | 0.100 | −6.531 | 0.075 | −0.017 | 5, 3, 3 |
| Cl 4 | 2.103 | 4.226 | −5.029 | 0.015 | −0.001 | 5, 4, 4 |
| Cl 5 | 3.606 | 7.712 | −5.015 | 0.014 | −0.004 | 5, 4, 4 |
| Cl 6 | 0.585 | 0.774 | −5.013 | 0.005 | −0.002 | 5, 4, 4 |
| Cl 7 | 7.321 | 1.969 | −3.590 | 0.022 | −0.018 | 5, 5, 5 |
| Cl 8 | 8.846 | 5.456 | −3.582 | 0.018 | −0.004 | 5, 5, 5 |
| Cl 9 | 10.313 | 8.871 | −3.578 | 0.008 | −0.002 | 5, 5, 5 |
| Cl 10 | 3.740 | 1.458 | −3.579 | 0.012 | +0.006 | 5, 5, 5 |
| Cl 11 | 5.249 | 4.928 | −3.581 | 0.011 | +0.009 | 5, 5, 5 |
| Cl 12 | 6.782 | 8.388 | −3.542 | 0.019 | −0.007 | 5, 5, 5 |
| Cl 13 | 11.983 | 6.128 | −2.169 | held |  | 5, 5, 5 |
| Cl 14 | 10.469 | 2.662 | −2.164 | held |  | 5, 5, 5 |
| Cl 15 | 13.476 | 9.582 | −2.156 | held |  | 5, 5, 5 |
| Cl 16 | 5.668 | 6.842 | −0.603 | held |  | 5, 5, 5 |
| Cl 17 | 4.097 | 3.354 | −0.592 | held |  | 5, 5, 5 |
| Cl 18 | 7.103 | 10.276 | −0.565 | held |  | 5, 5, 5 |
| Cl 19 | 11.171 | 8.498 | 0.661 | held |  | 5, 5, 5 |
| Cl 20 | 9.702 | 5.101 | 0.664 | held |  | 5, 5, 5 |
| Cl 21 | 8.261 | 1.552 | 0.700 | held |  | 5, 5, 5 |
| Cl 22 | 8.036 | 7.832 | 2.205 | held |  | 5, 5, 5 |
| Cl 23 | 5.055 | 0.905 | 2.206 | held |  | 5, 5, 5 |
| Cl 24 | 6.546 | 4.363 | 2.211 | held |  | 5, 5, 5 |
| Cl 25 | 1.885 | 0.240 | 3.558 | 0.016 | −0.009 | 5, 5, 5 |
| Cl 26 | 3.376 | 3.668 | 3.627 | 0.023 | +0.018 | 5, 5, 5 |
| Cl 27 | 9.310 | 3.192 | 3.620 | 0.010 | +0.002 | 5, 5, 5 |
| Cl 28 | 4.891 | 7.140 | 3.551 | 0.088 | −0.076 | 5, 5, 5 |
| Cl 29 | 12.288 | 10.085 | 3.659 | 0.004 | +0.001 | 5, 5, 5 |
| Cl 30 | 10.783 | 6.643 | 3.661 | 0.026 | −0.022 | 5, 5, 5 |
| Cl 31 | 6.144 | 2.490 | 5.068 | 0.029 | +0.008 | 5, 4, 4 |
| Cl 32 | 7.609 | 5.972 | 5.064 | 0.015 | +0.003 | 5, 4, 3 |
| Cl 33 | 9.123 | 9.411 | 5.075 | 0.021 | +0.010 | 5, 4, 4 |
| Cl 34 | 4.436 | 5.296 | 6.578 | 0.034 | −0.004 | 5, 3, 3 |
| Cl 35 | 5.803 | 8.792 | 6.537 | 0.150 | −0.048 | 5, 3, 3 |
| Cl 36 | 2.967 | 1.812 | 6.599 | 0.032 | −0.003 | 5, 3, 3 |
| K 37 | 8.698 | 7.557 | −1.064 | held |  | 9, 9, 9 |
| K 38 | 1.736 | 2.369 | 1.140 | held |  | 9, 9, 9 |
| K 39 | 4.717 | 9.226 | 1.152 | held |  | 9, 9, 9 |
| K 40 | 12.514 | 7.879 | 5.881 | 0.302 | −0.258 | 9, 6, 6 |
| V 41 | 9.382 | 3.121 | −4.399 | 0.023 | +0.010 | 6, 6, 6 |
| V 42 | 10.931 | 6.588 | −4.393 | 0.040 | +0.007 | 6, 6, 6 |
| V 43 | 12.390 | 10.062 | −4.394 | 0.027 | +0.025 | 6, 6, 6 |
| V 44 | 4.694 | 7.238 | −2.805 | 0.008 | +0.005 | 6, 6, 6 |
| V 45 | 3.169 | 3.766 | −2.799 | 0.005 | −0.001 | 6, 6, 6 |
| V 46 | 1.672 | 0.300 | −2.791 | 0.010 | +0.007 | 6, 6, 6 |
| V 47 | 10.208 | 8.937 | 2.861 | 0.014 | +0.001 | 6, 6, 6 |
| V 48 | 7.241 | 2.013 | 2.859 | 0.008 | −0.001 | 6, 6, 6 |
| V 49 | 8.718 | 5.492 | 2.871 | 0.014 | +0.006 | 6, 6, 6 |
| V 50 | 5.451 | 4.856 | 4.418 | 0.044 | +0.020 | 6, 6, 6 |
| V 51 | 3.945 | 1.366 | 4.428 | 0.036 | +0.029 | 6, 6, 6 |
| V 52 | 6.905 | 8.330 | 4.434 | 0.035 | +0.029 | 6, 6, 6 |
| Rb 53 | 5.278 | 2.855 | −6.088 | 0.049 | −0.028 | 9, 6, 6 |
| Rb 54 | 5.732 | 0.609 | −1.076 | held |  | 9, 9, 9 |
| Rb 55 | 7.235 | 4.051 | −1.069 | held |  | 9, 9, 9 |
| Rb 56 | 9.384 | 1.165 | 6.110 | 0.051 | −0.020 | 9, 6, 6 |
| Tl 57 | 7.185 | 6.198 | −6.027 | 0.351 | −0.116 | 9, 6, 6 |
| Tl 58 | 8.639 | 9.574 | −6.033 | 0.329 | −0.094 | 9, 6, 6 |
| Tl 59 | 3.233 | 5.813 | 1.117 | held |  | 9, 9, 9 |
| Tl 60 | 11.287 | 4.368 | 6.133 | 0.426 | −0.064 | 9, 6, 5 |

These are the cut slab's bonds that have an atom within 2 Å of the outermost ones, with the same pairs of atoms after relaxing.

| Bond | Count | Mean and range as cut (Å) | Relaxed (Å) |
| --- | --- | --- | --- |
| K–Cl | 6 | 3.300 (3.14 to 3.75) | 3.186 (3.00 to 3.81) |
| Rb–Cl | 12 | 3.339 (3.19 to 3.70) | 3.306 (3.13 to 3.65) |
| Tl–Cl | 18 | 3.343 (3.11 to 3.77) | 3.268 (2.83 to 4.15) |
| V–Cl | 24 | 2.508 (2.43 to 2.55) | 2.501 (2.42 to 2.55) |

The surface stress f is the face's pull on the crystal along it. VASP printed these stresses for the slab's lowest point and then for the crystal, where a negative one is tension. x and y are those of the coordinates above, in which the surface cell's edges are (9.488, 0.000) and (4.502, 10.392) Å.

```
  Direction    XX          YY          ZZ          XY          YZ          ZX
  in kB      -0.41935     0.79852     0.71538     0.71002     0.00003     0.00481

  Direction    XX          YY          ZZ          XY          YZ          ZX
  in kB       1.17740     1.37049     1.63012     0.10430     0.01553    -0.02079
```

With the slab's cell of 2869.4 Å³, and the 1431.1 Å³ that its atoms fill in the crystal, f = −0.01 (σ_slab V_slab − σ_crystal V_crystal)/2A in N/m. So f_xx = −0.01 × (−0.419 × 2869.4 − (1.177) × 1431.1)/(2 × 98.59) = 0.15 N/m, and likewise f_yy = −0.02 and f_xy = −0.10. Its principal values are −0.06 and 0.19 N/m. A positive value means that the face would shrink, and each is the mean of the slab's two sides.

At point 1, one step from the lowest, the slab's stress was:

```
  Direction    XX          YY          ZZ          XY          YZ          ZX
  in kB      -1.46048    -0.04783    -0.63758     0.82664    -0.00352    -0.01349
```

That step changes a principal value by at most 0.16 N/m.

At the starting geometry the slab's stress and the crystal's on the finer mesh were:

```
  Direction    XX          YY          ZZ          XY          YZ          ZX
  in kB      -1.45680    -0.04746    -0.61807     0.82485    -0.00395    -0.01250

  Direction    XX          YY          ZZ          XY          YZ          ZX
  in kB       1.16767     1.35005     1.60116     0.10323     0.00280     0.00865
```

There f_xx, f_yy and f_xy are 0.30, 0.11 and −0.11 N/m on the usual mesh, and 0.30, 0.10 and −0.11 on the finer. The largest change of a principal value is 0.00 N/m.

The error bar of this face's principal stresses, in N/m, is 0.159 for the last step and 0.001 for the mesh, which combine as √(0.159² + 0.001²) = 0.159. It leaves out the thickness and the held atoms.

By Tersoff and Hamann's rule, an STM's current follows the density of the states between the Fermi level and the bias, at the tip. The tip is set to follow the density that those states have on average 2.5 Å above the outermost atom, or 8 times their largest near 5 Å if that is more. From VASP's partial densities the program returned:

| States | Window on the slab's zero (eV) | Levels in it | Density followed (e/Å³) | Lowest and highest tip (Å) | Corrugation (Å) |
| --- | --- | --- | --- | --- | --- |
| filled | −0.92 to −0.41 | 117 | 2.49e−05 | 0.98 and 2.77 | at least 1.79 |

The tip is kept between −2.0 and 5 Å. An image that rests on few levels depends on the k-mesh. A crystal with a gap would have to be doped, or be a thin film on a conductor, to be imaged.

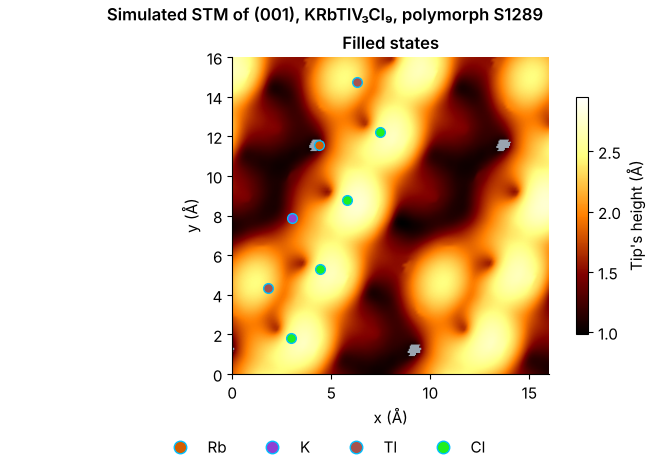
The (001) slab's upper side in a simulated constant-current STM, from its filled states within 0.5 eV of the gap. Heights are from the outermost atom, and the atoms within 1.2 Å of that are marked in the left half. In the grey areas the tip came within 1.5 Å of an atom, or within 0.15 Å of its lowest allowed height, before it reached that current, and gaps of under about 1 Å between such areas are grey too.

#### The (011) face

The slab has 60 atoms in 1 repeat of the crystal, and as cut is 9.2 Å thick between its outermost atoms, with 15.9 Å of vacuum. Its surface cell is 9.488 by 16.361 Å at 79.6°, with an area of 152.67 Å², and its k-mesh is 2×1×1. The cut breaks 9 Rb–Cl bonds, 8 V–Cl bonds, 6 K–Cl bonds and 3 Tl–Cl bonds in each surface cell. For speed the projectors are applied in real space, here and in the crystal's run. Its two sides differ, so a dipole correction is applied, and the energy is the mean of the two. The 26 atoms nearest the middle are held.

The crystal itself is calculated first, in a cell with the same surface vectors and a 2×1×2 mesh, so that errors of the mesh cancel. VASP printed:

```
  FREE ENERGIE OF THE ION-ELECTRON SYSTEM (eV)
  ---------------------------------------------------
  free  energy   TOTEN  =      -808.89976330 eV

  energy  without entropy=     -808.89976330  energy(sigma->0) =     -808.89976330

 POSITION                                       TOTAL-FORCE (eV/Angst)
 -----------------------------------------------------------------------------------
     13.50502     13.84327      6.85400         0.043072     -0.082578      0.021708
     13.94317     17.22666      7.30824        -0.033983      0.079784     -0.012819
      5.05106      6.11188      0.94603         0.042454      0.062239     -0.049821
      5.44896      4.34552      3.88374        -0.042174     -0.057582      0.050265
     10.76563     15.65796      7.32521        -0.073944      0.056354      0.007280
      7.19986     15.38712      6.88588         0.067758     -0.060143     -0.000128
      5.29916      8.33602      8.88897        -0.069018     -0.028533      0.046588
      9.71846      6.56800      5.33024         0.071433      0.036681     -0.051662
      6.12095     17.43896      4.17962         0.025366      0.053307     -0.038507
      7.34485      9.18897      0.65625        -0.032835     -0.060664      0.045205
      8.62152      3.24160      5.20329         0.030188     -0.060380      0.017966
      6.44002     11.72575      9.03781        -0.027841      0.064007     -0.014550
     12.02681     12.35222      3.73375         0.043259     -0.080873      0.014626
     12.45251     15.72451      4.18159        -0.038242      0.080128     -0.020862
      8.04217      9.08452      7.19533         0.041897      0.058292     -0.048758
      3.93531      2.84566      0.75901        -0.042850     -0.056841      0.047868
      9.26821     14.16309      4.15864        -0.073087      0.058452      0.006178
      5.72054     13.94779      3.72843         0.072467     -0.062478     -0.005198
      3.78204      6.80551      5.75487        -0.065907     -0.030194      0.051600
      8.19521      5.09427      2.19694         0.071593      0.033250     -0.050124
      4.67979     15.87490      0.99421         0.024083      0.053441     -0.040376
     10.32035     12.17333      6.88637        -0.028877     -0.062371      0.048642
      7.05074      1.72626      2.06176         0.029059     -0.063712      0.014625
      4.86340     10.17459      5.92017        -0.030212      0.066530     -0.017312
     10.51611     10.85065      0.60673         0.046471     -0.076122      0.015299
     10.96179     14.23658      1.06076        -0.037661      0.076361     -0.022334
      6.54639      7.59812      4.07875         0.042254      0.064258     -0.050958
      6.94202      5.82519      7.00513        -0.042455     -0.059680      0.047620
      7.78659     12.71623      1.03681        -0.066700      0.057507      0.006821
      4.20201     12.40300      0.59109         0.064363     -0.060987     -0.005601
      2.29983      5.32881      2.65449        -0.071191     -0.031122      0.044499
     11.18927      8.08497      8.44627         0.072542      0.034403     -0.050091
      7.58972     18.90732      7.24344         0.023182      0.048828     -0.031807
      8.90580     10.66000      3.76995        -0.032953     -0.062868      0.042718
     10.05679      4.68906      8.31739         0.029990     -0.061429      0.016359
      3.37877      8.70133      2.74727        -0.023737      0.063884     -0.020723
     11.65186      3.96537      5.65021         0.000571     -0.000432      0.001664
     10.62413     18.77882      8.11200        -0.004640      0.002795      0.002768
      7.64284     15.82985      1.92090        -0.002702      0.001208     -0.003040
      8.82034     13.74519      9.14743        -0.000825     -0.000674      0.002206
      2.86170      5.05693      0.22661         0.015429     -0.001262     -0.005865
      7.64565      5.39130      4.60762        -0.024253      0.002347      0.008228
     12.82848     15.45507      8.70053         0.024548     -0.002506     -0.006411
      5.14858     15.61977      5.47729        -0.015411      0.008431      0.007167
      5.85007      8.02500      6.47651         0.015615     -0.006039     -0.007657
      6.12589      3.89693      1.48427        -0.022080      0.005762      0.008939
     11.31817     13.96515      5.57058         0.017202     -0.007570     -0.011135
      3.66337     14.12182      2.33549        -0.020038      0.002072      0.004476
      4.35738      6.54607      3.34655         0.016022      0.000137     -0.010190
      9.13402      6.86942      7.73459        -0.019669     -0.000016      0.012144
      9.84247     12.46524      2.43913         0.020301     -0.006660     -0.013527
      6.64104     17.11335      8.58762        -0.019100      0.008945      0.009076
     12.77372     10.97657      8.59902         0.002228     -0.000835      0.000482
     10.18832      2.45727      2.48489        -0.000269      0.002973     -0.001910
      5.80224     10.78856      2.94678        -0.001248     -0.004248     -0.000733
     13.18670      5.46286      8.75079        -0.000733     -0.001474     -0.001328
      7.31944     12.20234      6.05604         0.004916     -0.004437     -0.000107
     11.31228      9.46579      5.41456         0.004226      0.004620     -0.003079
      9.13959     17.33769      5.01732        -0.003457      0.003250     -0.002226
      9.82504      8.00742      2.32761         0.005600      0.004464     -0.004177
 -----------------------------------------------------------------------------------
    total drift:                                0.002527      0.000026     -0.009830
```

Its 60 atoms have −808.8998 eV, or −13.48166 eV each, and its largest force is 0.096 eV/Å. Those leftover forces are taken off the slab's, and the work that they do is added back to its energy, so that only the face moves the atoms.

The slab's point 1:

```
       N       E                     dE             d eps       ncg     rms          rms(c)
DAV:   1    -0.799430943182E+03   -0.79943E+03   -0.13940E+01  4305   0.152E+01    0.531E+00
DAV:   2    -0.799557520392E+03   -0.12658E+00   -0.14931E+00  5430   0.570E+00    0.336E+01
DAV:   3    -0.799566651301E+03   -0.91309E-02   -0.14549E-01  5340   0.192E+00    0.344E+01
DAV:   4    -0.799563650365E+03    0.30009E-02   -0.36676E-02  5460   0.749E-01    0.326E+01
DAV:   5    -0.799554802685E+03    0.88477E-02   -0.21158E-01  4725   0.143E+00    0.702E+00
DAV:   6    -0.799580612891E+03   -0.25810E-01   -0.17561E-01  5190   0.940E-01    0.118E+01
DAV:   7    -0.799600548362E+03   -0.19935E-01   -0.50291E-02  5415   0.798E-01    0.169E+01
DAV:   8    -0.799604804155E+03   -0.42558E-02   -0.27067E-02  5055   0.734E-01    0.136E+01
DAV:   9    -0.799602468400E+03    0.23358E-02   -0.29712E-02  4995   0.620E-01    0.841E+00
DAV:  10    -0.799601388047E+03    0.10804E-02   -0.33541E-02  5100   0.573E-01    0.308E+00
DAV:  11    -0.799603270250E+03   -0.18822E-02   -0.15057E-02  5190   0.412E-01    0.252E+00
DAV:  12    -0.799603298161E+03   -0.27910E-04   -0.17968E-03  5265   0.151E-01    0.234E+00
DAV:  13    -0.799603400082E+03   -0.10192E-03   -0.72673E-04  4980   0.108E-01    0.157E+00
DAV:  14    -0.799603492720E+03   -0.92638E-04   -0.26282E-04  4470   0.636E-02    0.178E+00
DAV:  15    -0.799603613357E+03   -0.12064E-03   -0.71898E-05  2805   0.445E-02    0.187E+00
DAV:  16    -0.799603838940E+03   -0.22558E-03   -0.52423E-04  4410   0.672E-02    0.102E+00
DAV:  17    -0.799604072777E+03   -0.23384E-03   -0.72980E-04  4530   0.790E-02    0.392E-01
DAV:  18    -0.799604104151E+03   -0.31374E-04   -0.16176E-04  3045   0.593E-02    0.391E-01
DAV:  19    -0.799604165193E+03   -0.61041E-04   -0.75636E-05  2370   0.417E-02    0.509E-01
DAV:  20    -0.799604233206E+03   -0.68014E-04   -0.11072E-04  2460   0.573E-02    0.226E-01
DAV:  21    -0.799604329367E+03   -0.96161E-04   -0.10940E-04  2850   0.481E-02    0.461E-01
DAV:  22    -0.799604397768E+03   -0.68401E-04   -0.49553E-05  2415   0.446E-02    0.128E-01
DAV:  23    -0.799604551437E+03   -0.15367E-03   -0.89299E-05  2760   0.396E-02    0.245E-01
DAV:  24    -0.799604665029E+03   -0.11359E-03   -0.42856E-05  2655   0.442E-02    0.152E-01
DAV:  25    -0.799604864174E+03   -0.19914E-03   -0.13109E-04  3435   0.435E-02    0.654E-02
DAV:  26    -0.799605011930E+03   -0.14776E-03   -0.80411E-05  3045   0.393E-02    0.645E-02
DAV:  27    -0.799605085188E+03   -0.73258E-04   -0.28382E-05  2445   0.373E-02    0.306E-02
DAV:  28    -0.799605138648E+03   -0.53460E-04   -0.32588E-05  2550   0.401E-02    0.326E-02
DAV:  29    -0.799605157823E+03   -0.19175E-04   -0.16257E-05  2355   0.323E-02    0.464E-02
DAV:  30    -0.799605173758E+03   -0.15935E-04   -0.22910E-05  2370   0.352E-02
   1 F= -.79960517E+03 E0= -.79960517E+03  d E =-.550283E-65  mag=    36.0000

  FREE ENERGIE OF THE ION-ELECTRON SYSTEM (eV)
  ---------------------------------------------------
  free  energy   TOTEN  =      -799.60517376 eV

  energy  without entropy=     -799.60517376  energy(sigma->0) =     -799.60517376

 dipolmoment           0.000000      0.000000     -0.119619 electrons x Angstroem

 POSITION                                       TOTAL-FORCE (eV/Angst)
 -----------------------------------------------------------------------------------
      5.24740      6.29914      8.05270        -0.034300      0.018212     -0.185388
      4.67667     15.66928      7.80215         0.094830      0.138886     -0.105266
      7.95197     12.57451      8.06102        -0.158042     -0.043588     -0.173796
     11.01469     14.21668      8.16178        -0.021424      0.001841     -0.163561
      6.66609      1.88715      8.60695         0.047854     -0.166817     -0.031175
      8.32417      5.05562      9.23591         0.215768      0.068185     -0.064651
      2.31731      5.26313      9.79286        -0.103504     -0.005222     -0.137413
      3.31907      8.68859      9.70367        -0.107678      0.066435     -0.042552
      5.70696     13.94267     10.72392         0.061858     -0.070415     -0.039018
      2.58587     12.37445     10.73553         0.059461     -0.054724     -0.039871
      8.90580     10.66000     10.77392        -0.047025     -0.154821     -0.142352
      5.44896      4.34552     10.88770         0.003970     -0.008891      0.341364
      6.54639      7.59812     11.08272         0.088161      0.079824     -0.000118
      9.26821     14.16309     11.16261        -0.138227      0.318840      0.418707
      3.16758      1.34719     11.18359        -0.068093     -0.016363     -0.237202
      2.96498     15.72451     11.18555        -0.149387      0.391153      0.316184
      8.62152      3.24160     12.20726        -0.029431     -0.166251     -0.030392
      9.71846      6.56800     12.33420        -0.023266      0.063008     -0.193344
      3.78204      6.80551     12.75884         0.031047     -0.043341      0.178066
      4.86340     10.17459     12.92414         0.060050      0.177174     -0.062164
      4.01749     13.84327     13.85796         0.141113     -0.326734     -0.262643
      7.19986     15.38712     13.88984         0.185237     -0.316824     -0.422725
     10.32035     12.17333     13.89033         0.068944      0.036674      0.238195
      6.94202      5.82519     14.00909        -0.056257     -0.123465      0.051905
      8.04217      9.08452     14.19930         0.026515     -0.067101     -0.385431
      4.63634      2.81555     14.24741        -0.004670      0.271332      0.122385
      1.50226      1.13489     14.31220        -0.184170     -0.003652      0.091426
     10.76563     15.65796     14.32918         0.042072      0.090915      0.090858
     10.14638      4.68909     15.36529         0.063125     -0.098043      0.021389
      1.66876      8.17704     15.32134         0.073539      0.072773      0.120096
      5.18813      8.36486     15.87463        -0.204408     -0.030925      0.060176
      6.86216     11.56710     16.44708        -0.031302      0.158613      0.038784
      5.62418      1.02896     16.96397         0.157537      0.002132      0.152042
      5.49947     15.36347     16.88103         0.027979      0.014697      0.175004
     11.82804     13.91041     17.23006        -0.094642     -0.124367      0.096641
      8.22948      7.12823     17.04672         0.047722     -0.027576      0.166932
      7.62688     15.56146      8.65804        -0.001195     -0.046346      0.067581
      2.16433      3.96537     12.65418        -0.042021      0.046672     -0.044459
      7.68706      2.79555     15.23808        -0.004261      0.004285     -0.060856
      8.85023     14.05572     16.43401        -0.003337      0.031406     -0.080441
      6.20567      4.19996      8.63186        -0.138235     -0.050396     -0.144358
      3.60925     14.28164      9.37931         0.022732     -0.296565      0.030243
      9.82498     12.54952      9.50657         0.193192     -0.161300     -0.021883
      4.32872      6.55264     10.33895        -0.027509      0.046552      0.078675
      7.64565      5.39130     11.61159         0.171415      0.078843      0.243712
      5.14858     15.61976     12.48125         0.113628      0.056886     -0.110371
     11.31817     13.96515     12.57454        -0.105482     -0.110473      0.032733
      5.85007      8.02500     13.48048        -0.206305     -0.038506     -0.213863
      9.17966      6.86046     14.76476         0.018300     -0.033628     -0.077165
      3.73832      0.93225     15.53261        -0.192445      0.166622      0.034215
      3.40767     15.30969     15.65975        -0.053817      0.279391     -0.021763
      7.30821      9.24436     16.45564         0.117629      0.073886      0.118324
      0.55818      2.26690      9.17530         0.000609      0.036326      0.079604
      5.84669     10.65357      9.64907         0.005960     -0.001168      0.068523
      3.43276     11.16334     15.85708        -0.005156     -0.047915     -0.092819
      3.64412      5.60128     15.97866        -0.026722      0.012620     -0.091893
     10.04228      7.70620      9.18002         0.073147     -0.064493      0.189173
      6.18621      1.24592     12.02129        -0.074509      0.007394     -0.142167
      1.82475      9.46579     12.41852         0.047126     -0.054626      0.150841
      7.31944     12.20234     13.06001         0.076302     -0.057042      0.047318
 -----------------------------------------------------------------------------------
    total drift:                               -0.008024     -0.000145      0.014243
```

The slab's point 2:

```
       N       E                     dE             d eps       ncg     rms          rms(c)
DAV:   1    -0.799723695319E+03   -0.79972E+03   -0.20340E-05  2610   0.385E-02    0.817E-02
DAV:   2    -0.799723701940E+03   -0.66206E-05   -0.12852E-05  2370   0.311E-02    0.488E-02
DAV:   3    -0.799723709093E+03   -0.71525E-05   -0.10077E-05  2325   0.225E-02    0.345E-02
DAV:   4    -0.799723755220E+03   -0.46127E-04   -0.16025E-05  2070   0.385E-02    0.169E-02
DAV:   5    -0.799723773499E+03   -0.18280E-04   -0.20641E-05  2400   0.316E-02    0.127E-02
DAV:   6    -0.799723785087E+03   -0.11588E-04   -0.11407E-05  2220   0.305E-02
   1 F= -.79972379E+03 E0= -.79972379E+03  d E =-.699981-104  mag=    36.0000

  FREE ENERGIE OF THE ION-ELECTRON SYSTEM (eV)
  ---------------------------------------------------
  free  energy   TOTEN  =      -799.72378509 eV

  energy  without entropy=     -799.72378509  energy(sigma->0) =     -799.72378509

 dipolmoment           0.000000      0.000000     -0.114261 electrons x Angstroem
```

The slab's point 3, which is its lowest:

```
       N       E                     dE             d eps       ncg     rms          rms(c)
DAV:   1    -0.799727036733E+03   -0.79973E+03   -0.81299E-05  3285   0.586E-02    0.149E-01
DAV:   2    -0.799727040316E+03   -0.35830E-05   -0.41341E-05  2985   0.406E-02    0.135E-01
DAV:   3    -0.799727249852E+03   -0.20954E-03   -0.11991E-03  4185   0.972E-02    0.735E-02
DAV:   4    -0.799727157623E+03    0.92229E-04   -0.29559E-04  4140   0.759E-02    0.306E-02
DAV:   5    -0.799727150677E+03    0.69457E-05   -0.66660E-05  2985   0.285E-02
   1 F= -.79972715E+03 E0= -.79972715E+03  d E =-.862217E-94  mag=    36.0000

  FREE ENERGIE OF THE ION-ELECTRON SYSTEM (eV)
  ---------------------------------------------------
  free  energy   TOTEN  =      -799.72715068 eV

  energy  without entropy=     -799.72715068  energy(sigma->0) =     -799.72715068

 dipolmoment           0.000000      0.000000     -0.118038 electrons x Angstroem

 POSITION                                       TOTAL-FORCE (eV/Angst)
 -----------------------------------------------------------------------------------
      5.15663      6.15353      7.99976         0.032895      0.052585     -0.055148
      4.69478     15.68559      7.85426         0.021456      0.049226     -0.037342
      7.97319     12.47300      8.00651        -0.042094      0.020063      0.000821
     11.10819     14.01853      8.04152        -0.018653      0.051650     -0.023662
      6.69924      1.77130      8.65059         0.004732     -0.036121     -0.001279
      8.28737      5.01388      9.21621         0.086455      0.054043     -0.046923
      2.30889      5.22891      9.73927        -0.089129     -0.001630      0.039429
      3.30492      8.67140      9.68975        -0.049631      0.046428     -0.019941
      5.70797     13.91758     10.73821         0.073289     -0.063685     -0.003670
      2.58959     12.35354     10.75190         0.040972     -0.077879      0.014999
      8.90580     10.66000     10.77392        -0.053984     -0.209372     -0.036388
      5.44896      4.34552     10.88770        -0.002593     -0.065923      0.312758
      6.54639      7.59812     11.08272         0.027108      0.022194     -0.061908
      9.26821     14.16309     11.16261        -0.020924      0.133032      0.143075
      3.16758      1.34719     11.18359        -0.041143     -0.035631     -0.203799
      2.96498     15.72451     11.18555        -0.098901      0.199962      0.139893
      8.62152      3.24160     12.20726        -0.015968     -0.146404     -0.021545
      9.71846      6.56800     12.33420        -0.000904      0.047817     -0.110926
      3.78204      6.80551     12.75884         0.012207     -0.036990      0.098235
      4.86340     10.17459     12.92414         0.053343      0.158160     -0.080699
      4.01749     13.84327     13.85796         0.100433     -0.163481     -0.087101
      7.19986     15.38712     13.88984         0.074357     -0.150463     -0.150005
     10.32035     12.17333     13.89033         0.040288      0.035366      0.200807
      6.94202      5.82519     14.00909         0.003406     -0.067539      0.106335
      8.04217      9.08452     14.19930         0.022651     -0.008666     -0.349842
      4.63634      2.81555     14.24741        -0.010106      0.302058      0.079823
      1.50226      1.13489     14.31220        -0.199465      0.074928      0.000989
     10.76563     15.65796     14.32918         0.010133      0.143586      0.028250
     10.15164      4.70120     15.36718         0.028385     -0.058616      0.013328
      1.66682      8.22046     15.38445         0.072822      0.030740     -0.048712
      5.21306      8.39904     15.88945        -0.068192     -0.026756      0.045571
      6.82979     11.66491     16.42274         0.001115      0.036233      0.003307
      5.62161      1.07758     17.00217         0.043451     -0.025859     -0.002822
      5.40494     15.55776     17.01333         0.031565     -0.048828      0.015301
     11.81114     13.88109     17.18893        -0.028566     -0.054875      0.041349
      8.30951      7.25276     17.09397        -0.028792     -0.048126      0.049985
      7.62726     15.45297      8.69731        -0.002899     -0.001954      0.001190
      2.16433      3.96537     12.65418        -0.033530      0.039906     -0.066270
      7.68066      2.80098     15.19972        -0.004116      0.000255      0.001007
      8.85962     14.11794     16.36824        -0.000750     -0.002682     -0.000652
      6.17271      4.08752      8.61599        -0.022229      0.000084      0.006572
      3.62561     14.21385      9.38002        -0.019381      0.001060      0.004441
      9.85047     12.50000      9.48729         0.023300     -0.008658     -0.014595
      4.31209      6.53187     10.31768         0.012351      0.004134     -0.004962
      7.64565      5.39130     11.61159         0.111889      0.018284      0.128083
      5.14858     15.61976     12.48125         0.098926      0.042550     -0.094789
     11.31817     13.96515     12.57454        -0.077850     -0.117883      0.034934
      5.85007      8.02500     13.48048        -0.171539      0.001289     -0.128607
      9.19461      6.88392     14.78397        -0.017883     -0.005887      0.012476
      3.71527      0.97174     15.55817        -0.021445      0.010806      0.013103
      3.38741     15.36213     15.67036         0.023286      0.005523     -0.004360
      7.33189      9.34062     16.46845         0.012362      0.007057     -0.001054
      0.58414      2.28256      9.24387        -0.005631      0.001023      0.003214
      5.83886     10.64676      9.70822         0.007921      0.001587     -0.003573
      3.40129     11.13845     15.78285         0.003441      0.002902      0.001536
      3.64596      5.64397     15.89918        -0.004009     -0.003457     -0.004037
     10.00872      7.66013      9.32269         0.032318     -0.030227      0.055285
      6.18621      1.24592     12.02129        -0.085671     -0.009000     -0.163582
      1.82475      9.46579     12.41852         0.046864     -0.042966      0.162209
      7.31944     12.20234     13.06001         0.082255     -0.044975      0.069890
 -----------------------------------------------------------------------------------
    total drift:                               -0.000941     -0.001881      0.012515

 magnetization (x)

# of ion       s       p       d       f       tot
--------------------------------------------------
    1        0.000   0.003   0.000   0.000   0.004
    2        0.000   0.003   0.000   0.000   0.003
    3        0.000   0.001   0.000   0.000   0.001
    4       -0.000  -0.003   0.000   0.000  -0.003
    5        0.000   0.004   0.000   0.000   0.004
    6       -0.000  -0.003   0.000   0.000  -0.003
    7        0.000   0.000   0.000   0.000   0.000
    8        0.000   0.001   0.000   0.000   0.001
    9        0.000  -0.002   0.000   0.000  -0.001
   10        0.000  -0.005   0.000   0.000  -0.005
   11        0.000   0.000   0.000   0.000   0.001
   12       -0.000  -0.008   0.000   0.000  -0.009
   13       -0.000  -0.007   0.000   0.000  -0.007
   14       -0.000  -0.004   0.000   0.000  -0.004
   15        0.000   0.002   0.000   0.000   0.002
   16       -0.000  -0.008   0.000   0.000  -0.009
   17        0.000   0.002   0.000   0.000   0.002
   18       -0.000  -0.003   0.000   0.000  -0.003
   19       -0.000  -0.002   0.000   0.000  -0.003
   20        0.000   0.001   0.000   0.000   0.001
   21       -0.000  -0.008   0.000   0.000  -0.009
   22       -0.000  -0.004   0.000   0.000  -0.004
   23        0.000   0.002   0.000   0.000   0.002
   24       -0.000  -0.007   0.000   0.000  -0.007
   25       -0.000  -0.008   0.000   0.000  -0.009
   26        0.000   0.000   0.000   0.000   0.001
   27        0.000  -0.005   0.000   0.000  -0.005
   28        0.000  -0.002   0.000   0.000  -0.002
   29        0.000   0.002   0.000   0.000   0.002
   30        0.000   0.001   0.000   0.000   0.001
   31       -0.000  -0.003   0.000   0.000  -0.004
   32        0.000   0.003   0.000   0.000   0.004
   33        0.000   0.001   0.000   0.000   0.001
   34       -0.000  -0.003   0.000   0.000  -0.003
   35        0.000   0.003   0.000   0.000   0.003
   36        0.000   0.003   0.000   0.000   0.003
   37        0.002   0.000   0.001   0.000   0.003
   38        0.002   0.000   0.001   0.000   0.003
   39        0.003   0.000   0.001   0.000   0.004
   40        0.002   0.000   0.001   0.000   0.003
   41        0.011   0.009   2.410   0.000   2.430
   42        0.012   0.011   2.390   0.000   2.413
   43        0.011   0.010   2.390   0.000   2.412
   44        0.010   0.010   2.397   0.000   2.418
   45        0.010   0.010   2.398   0.000   2.419
   46        0.010   0.010   2.402   0.000   2.423
   47        0.010   0.010   2.401   0.000   2.423
   48        0.010   0.010   2.398   0.000   2.419
   49        0.010   0.010   2.399   0.000   2.419
   50        0.011   0.010   2.389   0.000   2.411
   51        0.011   0.010   2.395   0.000   2.417
   52        0.011   0.009   2.411   0.000   2.432
   53        0.001  -0.000   0.000   0.000   0.002
   54        0.002   0.000   0.001   0.000   0.003
   55        0.001  -0.000   0.000   0.000   0.002
   56        0.001  -0.000   0.001   0.000   0.002
   57       -0.000   0.004   0.000   0.000   0.003
   58       -0.000   0.005  -0.000   0.000   0.004
   59        0.000   0.004  -0.000   0.000   0.004
   60       -0.000   0.005  -0.000   0.000   0.005
--------------------------------------------------
tot          0.141   0.088  28.788   0.005  29.022
```

The whole job in r²SCAN+rVV10+U, with the crystal's run, took 95 minutes on a machine with 60 CPU cores. For each point the relaxation's driver returned the following. Its force is the largest on a free atom, after the crystal's are taken off.

| Point | Energy (eV) | Work added back (eV) | Largest force (eV/Å) | Surface energy (J/m²) | Expected further fall (J/m²) | Electronic cycles |
| --- | --- | --- | --- | --- | --- | --- |
| 1 | −799.6052 | −0.0227 | 0.302 | 0.4865 | 0.0085 | 30 |
| 2 | −799.7238 | −0.0680 | 0.125 | 0.4779 | 0.0003 | 6 |
| 3 | −799.7272 | −0.0715 | 0.073 | 0.4776 | 0.0005 | 5 |

At the lowest point, γ = (E_slab + W − N e_crystal)/2A = (−799.7272 + (−0.0715) − 60 × (−13.48166))/(2 × 152.67) = 0.02981 eV/Å², or 0.478 J/m². PET-OMat gave 0.447. The largest force on a held atom is 0.35 eV/Å. The relaxation ends here, since a further step is expected to gain under 0.004 J/m².

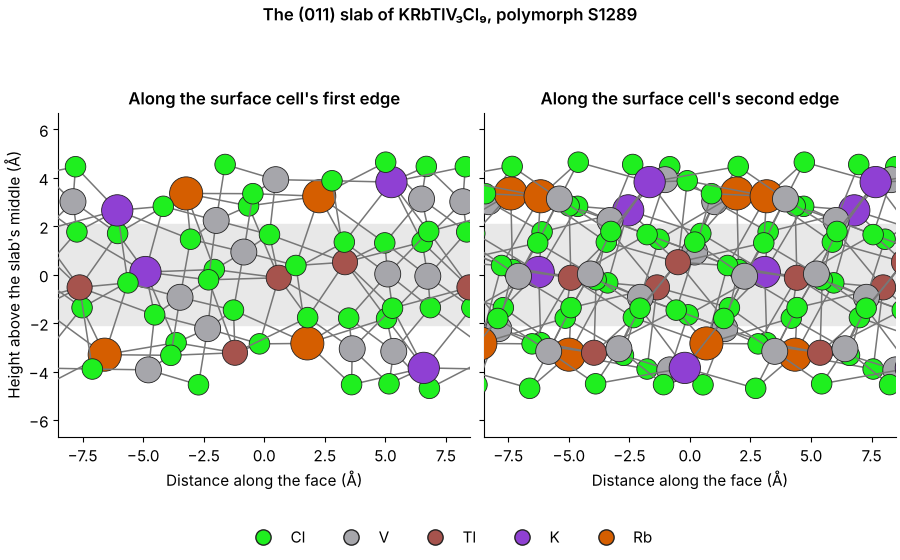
The (011) slab at its lowest point in DFT, seen edge on from two directions, with vacuum above and below. The grey band spans the atoms that were held where the crystal has them.

To test the thickness, the same cut is relaxed in PET-OMat with more repeats and a deeper skin of free atoms, in the cut's own symmetry. It returned:

| Atoms | Thickness (Å) | Energy (eV) | Crystal's energy per atom (eV) | γ (J/m²) |
| --- | --- | --- | --- | --- |
| 60 | 9.19 | −278.5624 | −4.784629 | 0.4468 |
| 120 | 18.56 | −566.0527 | −4.784629 | 0.4252 |
| 180 | 27.94 | −853.1846 | −4.784629 | 0.4223 |

Once relaxed it has Cl outermost. The atom that moved most is Cl 32, by 0.55 Å. The atoms are numbered in the order of VASP's output. In the table x and y lie in the face and z is the height above the slab's middle, all in Å. The move is from the atom's place in the crystal, and a positive outward move is away from the middle. Neighbours are counted out to the bonds' cutoffs.

| Atom | x | y | z | Move | Outward | Neighbours in the crystal, as cut and relaxed |
| --- | --- | --- | --- | --- | --- | --- |
| Cl 1 | 5.157 | 6.154 | −4.544 | 0.124 | −0.050 | 5, 2, 2 |
| Cl 2 | 4.695 | 15.686 | −4.689 | 0.238 | +0.144 | 5, 3, 3 |
| Cl 3 | 7.973 | 12.473 | −4.537 | 0.308 | +0.034 | 5, 3, 3 |
| Cl 4 | 11.108 | 14.019 | −4.502 | 0.264 | +0.023 | 5, 3, 3 |
| Cl 5 | 6.699 | 1.771 | −3.893 | 0.546 | +0.415 | 5, 4, 4 |
| Cl 6 | 8.287 | 5.014 | −3.327 | 0.123 | −0.015 | 5, 4, 4 |
| Cl 7 | 2.309 | 5.229 | −2.804 | 0.129 | −0.081 | 5, 4, 4 |
| Cl 8 | 3.305 | 8.671 | −2.854 | 0.101 | +0.061 | 5, 4, 4 |
| Cl 9 | 5.708 | 13.918 | −1.805 | 0.033 | −0.006 | 5, 5, 5 |
| Cl 10 | 2.590 | 12.354 | −1.792 | 0.052 | −0.014 | 5, 5, 5 |
| Cl 11 | 8.906 | 10.660 | −1.770 | held |  | 5, 5, 5 |
| Cl 12 | 5.449 | 4.346 | −1.656 | held |  | 5, 5, 5 |
| Cl 13 | 6.546 | 7.598 | −1.461 | held |  | 5, 5, 5 |
| Cl 14 | 9.268 | 14.163 | −1.381 | held |  | 5, 5, 5 |
| Cl 15 | 3.168 | 1.347 | −1.360 | held |  | 5, 5, 5 |
| Cl 16 | 2.965 | 15.725 | −1.358 | held |  | 5, 5, 5 |
| Cl 17 | 8.622 | 3.242 | −0.336 | held |  | 5, 5, 5 |
| Cl 18 | 9.718 | 6.568 | −0.209 | held |  | 5, 5, 5 |
| Cl 19 | 3.782 | 6.806 | 0.215 | held |  | 5, 5, 5 |
| Cl 20 | 4.863 | 10.175 | 0.381 | held |  | 5, 5, 5 |
| Cl 21 | 4.017 | 13.843 | 1.314 | held |  | 5, 5, 5 |
| Cl 22 | 7.200 | 15.387 | 1.346 | held |  | 5, 5, 5 |
| Cl 23 | 10.320 | 12.173 | 1.347 | held |  | 5, 5, 5 |
| Cl 24 | 6.942 | 5.825 | 1.466 | held |  | 5, 5, 5 |
| Cl 25 | 8.042 | 9.085 | 1.656 | held |  | 5, 5, 5 |
| Cl 26 | 4.636 | 2.816 | 1.704 | held |  | 5, 5, 5 |
| Cl 27 | 1.502 | 1.135 | 1.769 | held |  | 5, 5, 5 |
| Cl 28 | 10.766 | 15.658 | 1.786 | held |  | 5, 5, 5 |
| Cl 29 | 10.152 | 4.701 | 2.824 | 0.106 | +0.046 | 5, 4, 4 |
| Cl 30 | 1.667 | 8.220 | 2.841 | 0.155 | −0.066 | 5, 4, 4 |
| Cl 31 | 5.213 | 8.399 | 3.346 | 0.107 | −0.003 | 5, 4, 4 |
| Cl 32 | 6.830 | 11.665 | 3.879 | 0.548 | +0.381 | 5, 4, 4 |
| Cl 33 | 5.622 | 1.078 | 4.459 | 0.311 | +0.033 | 5, 3, 3 |
| Cl 34 | 5.405 | 15.558 | 4.470 | 0.257 | +0.029 | 5, 3, 3 |
| Cl 35 | 11.811 | 13.881 | 4.645 | 0.261 | +0.155 | 5, 3, 3 |
| Cl 36 | 8.310 | 7.253 | 4.550 | 0.155 | −0.043 | 5, 2, 2 |
| K 37 | 7.627 | 15.453 | −3.846 | 0.441 | +0.228 | 9, 7, 7 |
| K 38 | 2.164 | 3.965 | 0.111 | held |  | 9, 9, 9 |
| K 39 | 7.681 | 2.801 | 2.656 | 0.142 | +0.084 | 9, 7, 7 |
| K 40 | 8.860 | 14.118 | 3.825 | 0.433 | +0.217 | 9, 7, 7 |
| V 41 | 6.173 | 4.088 | −3.928 | 0.234 | −0.128 | 6, 4, 4 |
| V 42 | 3.626 | 14.214 | −3.163 | 0.107 | −0.041 | 6, 5, 5 |
| V 43 | 9.850 | 12.500 | −3.056 | 0.057 | −0.044 | 6, 5, 5 |
| V 44 | 4.312 | 6.532 | −2.226 | 0.058 | +0.033 | 6, 6, 6 |
| V 45 | 7.646 | 5.391 | −0.932 | held |  | 6, 6, 6 |
| V 46 | 5.149 | 15.620 | −0.062 | held |  | 6, 6, 6 |
| V 47 | 11.318 | 13.965 | 0.031 | held |  | 6, 6, 6 |
| V 48 | 5.850 | 8.025 | 0.937 | held |  | 6, 6, 6 |
| V 49 | 9.195 | 6.884 | 2.240 | 0.077 | +0.045 | 6, 6, 6 |
| V 50 | 3.715 | 0.972 | 3.015 | 0.066 | −0.033 | 6, 5, 5 |
| V 51 | 3.387 | 15.362 | 3.127 | 0.109 | −0.034 | 6, 5, 5 |
| V 52 | 7.332 | 9.341 | 3.925 | 0.245 | −0.136 | 6, 4, 4 |
| Rb 53 | 0.584 | 2.283 | −3.300 | 0.323 | +0.245 | 9, 7, 7 |
| Rb 54 | 5.839 | 10.647 | −2.835 | 0.283 | +0.243 | 9, 7, 7 |
| Rb 55 | 3.401 | 11.138 | 3.239 | 0.268 | +0.180 | 9, 7, 7 |
| Rb 56 | 3.646 | 5.644 | 3.356 | 0.238 | +0.144 | 9, 6, 6 |
| Tl 57 | 10.009 | 7.660 | −3.221 | 0.393 | +0.009 | 9, 6, 6 |
| Tl 58 | 6.186 | 1.246 | −0.522 | held |  | 9, 9, 9 |
| Tl 59 | 1.825 | 9.466 | −0.125 | held |  | 9, 9, 9 |
| Tl 60 | 7.319 | 12.202 | 0.516 | held |  | 9, 9, 9 |

These are the cut slab's bonds that have an atom within 2 Å of the outermost ones, with the same pairs of atoms after relaxing.

| Bond | Count | Mean and range as cut (Å) | Relaxed (Å) |
| --- | --- | --- | --- |
| K–Cl | 23 | 3.274 (3.09 to 3.78) | 3.292 (3.06 to 3.82) |
| Rb–Cl | 27 | 3.306 (3.18 to 3.70) | 3.376 (3.17 to 3.82) |
| Tl–Cl | 10 | 3.283 (3.12 to 3.74) | 3.312 (2.98 to 3.88) |
| V–Cl | 36 | 2.496 (2.43 to 2.54) | 2.445 (2.37 to 2.56) |

The surface stress f is the face's pull on the crystal along it. VASP printed these stresses for the slab's lowest point and then for the crystal, where a negative one is tension. x and y are those of the coordinates above, in which the surface cell's edges are (9.488, 0.000) and (2.953, 16.092) Å.

```
  Direction    XX          YY          ZZ          XY          YZ          ZX
  in kB      -1.66131    -1.21170    -0.99409    -0.39220    -0.37274     0.01409

  Direction    XX          YY          ZZ          XY          YZ          ZX
  in kB       1.15491     1.51347     1.39203     0.06549    -0.10823     0.09395
```

With the slab's cell of 3830.1 Å³, and the 1431.1 Å³ that its atoms fill in the crystal, f = −0.01 (σ_slab V_slab − σ_crystal V_crystal)/2A in N/m. So f_xx = −0.01 × (−1.661 × 3830.1 − (1.155) × 1431.1)/(2 × 152.67) = 0.26 N/m, and likewise f_yy = 0.22 and f_xy = 0.05. Its principal values are 0.19 and 0.30 N/m. A positive value means that the face would shrink, and each is the mean of the slab's two sides.

At point 2, one step from the lowest, the slab's stress was:

```
  Direction    XX          YY          ZZ          XY          YZ          ZX
  in kB      -1.88740    -1.56808    -1.38627    -0.40385    -0.33847     0.10784
```

That step changes a principal value by at most 0.04 N/m.

The error bar of this face's principal stresses, in N/m, is 0.037 for the last step and 0.001 for the mesh, as tested on (001), which combine as √(0.037² + 0.001²) = 0.037. It leaves out the thickness and the held atoms.

By Tersoff and Hamann's rule, an STM's current follows the density of the states between the Fermi level and the bias, at the tip. The tip is set to follow the density that those states have on average 2.5 Å above the outermost atom, or 8 times their largest near 5 Å if that is more. From VASP's partial densities the program returned:

| States | Window on the slab's zero (eV) | Levels in it | Density followed (e/Å³) | Lowest and highest tip (Å) | Corrugation (Å) |
| --- | --- | --- | --- | --- | --- |
| filled | −1.98 to −1.47 | 42 | 4.12e−05 | −0.78 and 2.62 | at least 3.40 |
| empty | 0.42 to 0.93 | 16 | 1.14e−04 | −1.77 and 3.73 | at least 5.50 |

The tip is kept between −2.0 and 5 Å. An image that rests on few levels depends on the k-mesh. Narrow numerical spikes, at 1 grid point, were replaced by the median around them. A crystal with a gap would have to be doped, or be a thin film on a conductor, to be imaged.

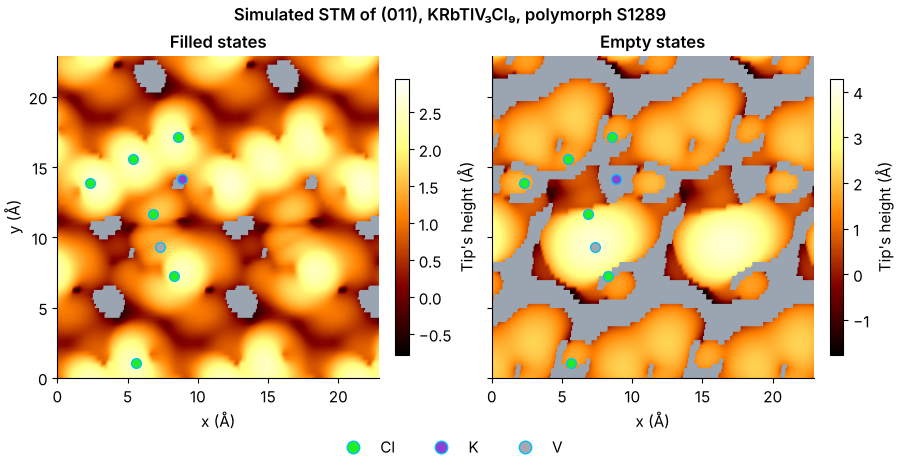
The (011) slab's upper side in a simulated constant-current STM, from its filled and empty states within 0.5 eV of the gap. Heights are from the outermost atom, and the atoms within 1.2 Å of that are marked in the left half. In the grey areas the tip came within 1.5 Å of an atom, or within 0.15 Å of its lowest allowed height, before it reached that current, and gaps of under about 1 Å between such areas are grey too.

### What the slabs give

| Face | DFT (J/m²) | PET-OMat (J/m²) | Ratio | 2γ in DFT (meV/Å²) |
| --- | --- | --- | --- | --- |
| (001) | 0.319 | 0.307 | 1.04 | 39.8 |
| (011) | 0.478 | 0.447 | 1.07 | 59.6 |

The errors of (001) in J/m² are 0.000 for further relaxation, 0.001 for the thickness and 0.000 for the mesh, which combine as √(0.000² + 0.001² + 0.000²) = 0.001 (rounded up to 0.01). The errors of (011) in J/m² are 0.001 for further relaxation, 0.024 for the thickness and 0.000 for the mesh, which combine as √(0.001² + 0.024² + 0.000²) = 0.024. The mesh's was found on (001), and is taken for every face. The error bars cover further relaxation, the thickness and the mesh. They don't cover any difference between the slab's and the crystal's filling of the orbitals or the functional's own error.

The least work that parts the crystal along (001) is that of making two faces, 2γ = 0.638 J/m². A real crack takes more.

### Result

Of the 2 faces calculated in r²SCAN+rVV10+U, the lowest is (001) at 0.32 ± 0.01 J/m², with Cl, Tl and Rb outermost on top and Cl, Rb and Tl below. Its cut breaks 9 Tl–Cl bonds, 6 Rb–Cl bonds and 3 K–Cl bonds in each surface cell. Making two such faces takes 2γ = 0.64 J/m², or 40 meV/Å². Next comes (011) at 0.48 ± 0.02 J/m². PET-OMat gives 0.31 and 0.45 for these. The error bars cover further relaxation, the thickness and the mesh. They don't cover any difference between the slab's and the crystal's filling of the orbitals or the functional's own error. In PET-OMat the 13 faces run from 0.31 to 0.52 J/m².

By PET-OMat's energies the equilibrium crystal has the most area on (001) (24% of its area), (101) (20%) and (1 0 −1) (18%), with a mean of 0.36 J/m².

### Limits

The faces are clean, in vacuum and at 0 K, and have the crystal's own composition. A rearrangement that one shake missed, a reconstruction in a larger cell, another termination or adsorbed molecules could lower them. The two sides of (001) differ, so its energy is their mean. The two sides of (011) differ, so its energy is their mean. (010) has no DFT value, since its run didn't finish. Spin–orbit coupling is left out, though it is strong in Tl.
